# Simulated properties of In4TeCl16, polymorph S3

The nominal charges in In4TeCl16 are In +3, Te +4 and Cl -1. A structure search gave the polymorphs and their orderings their names. “The learned potential” is the interatomic potential of that search. Our DFT code, like VASP, is a plane-wave DFT code. These logs supplement a report on the compound, whose other calculations supply the inputs that aren't derived here.

S3, an ordered state, as relaxed in r²SCAN+rVV10 with no U, in fractional coordinates:
P1; a 6.413, b 11.175, c 17.795, α 90.0, β 97.4, γ 90.0
In 0.153 0.945 0.510
In 0.653 0.113 0.510
In 0.605 0.610 0.845
In 0.105 0.778 0.845
In 0.656 0.446 0.509
In 0.156 0.613 0.509
In 0.612 0.277 0.843
In 0.112 0.110 0.843
Te 0.718 0.921 0.176
Te 0.215 0.138 0.176
Cl 0.300 0.102 0.429
Cl 0.800 0.956 0.429
Cl 0.727 0.446 0.763
Cl 0.988 0.946 0.925
Cl 0.304 0.457 0.426
Cl 0.805 0.600 0.426
Cl 0.967 0.270 0.923
Cl 0.464 0.120 0.925
Cl 0.595 0.779 0.256
Cl 0.371 0.934 0.090
Cl 0.848 0.782 0.097
Cl 0.072 0.937 0.261
Cl 0.753 0.766 0.763
Cl 0.229 0.941 0.763
Cl 0.534 0.280 0.590
Cl 0.006 0.102 0.591
Cl 0.273 0.779 0.428
Cl 0.774 0.279 0.428
Cl 0.509 0.603 0.590
Cl 0.034 0.778 0.590
Cl 0.252 0.619 0.764
Cl 0.456 0.765 0.927
Cl 0.957 0.623 0.928
Cl 0.493 0.441 0.927
Cl 0.504 0.957 0.592
Cl 0.008 0.457 0.591
Cl 0.759 0.121 0.761
Cl 0.261 0.265 0.760
Cl 0.084 0.274 0.258
Cl 0.564 0.125 0.261
Cl 0.337 0.285 0.099
Cl 0.863 0.123 0.091
In has 6 Cl at 2.52–2.54 Å; Te has 4 Cl at 2.33–2.57 Å.
By those neighbours, the In polyhedra share edges with one another and form sheets; no two Te share an anion. All the bonds between cations and anions together form isolated groups and sheets.

A calculation below may use another cell or other axes, or relax the structure again.

## Charges and bonding of In4TeCl16 in polymorph S3

It is one ordered structure, in space group P1.

Bader's analysis divides space at the surfaces across which the electron density has no gradient, so that each nucleus has a basin. The basins were found in the density of all electrons, rebuilt from the projector-augmented waves, with the weights of Yu and Trinkle in critic2. The smooth valence density was then added up in them, since a grid can't resolve the cusps at the nuclei.

The cell has 42 atoms, and these vectors in Å, which fix the axes x, y and z and all fractional coordinates: a₁ = (6.4132, 0.0031, 0.0027); a₂ = (-0.0135, 11.1745, 0.0004); a₃ = (-2.2923, -0.0153, 17.6466). The density is that of r²SCAN+rVV10 in VASP at 600 eV, on a 3×2×1 mesh of k-points, and is tabulated on a grid of 96×160×256 points.

```
       N       E                     dE             d eps       ncg     rms          rms(c)
DAV:   1    -0.467011730444E+03   -0.46701E+03   -0.36184E+01  2952   0.698E+01    0.106E+01
DAV:   2    -0.465838973423E+03    0.11728E+01   -0.67086E+00  3232   0.315E+01    0.707E+00
DAV:   3    -0.465428960230E+03    0.41001E+00   -0.11912E+00  3264   0.106E+01    0.464E+00
DAV:   4    -0.465388158980E+03    0.40801E-01   -0.49277E-01  3112   0.582E+00    0.223E+00
DAV:   5    -0.465378548692E+03    0.96103E-02   -0.93716E-02  3272   0.298E+00    0.561E-01
DAV:   6    -0.465380674473E+03   -0.21258E-02   -0.28363E-02  3280   0.156E+00    0.532E-01
DAV:   7    -0.465381204096E+03   -0.52962E-03   -0.46067E-03  3248   0.673E-01    0.407E-01
DAV:   8    -0.465382848283E+03   -0.16442E-02   -0.36174E-03  3144   0.470E-01    0.184E-01
DAV:   9    -0.465383174366E+03   -0.32608E-03   -0.71893E-04  3176   0.451E-01    0.125E-01
DAV:  10    -0.465383324688E+03   -0.15032E-03   -0.68825E-05  1584   0.128E-01    0.795E-02
DAV:  11    -0.465384343831E+03   -0.10191E-02   -0.70583E-04  2424   0.173E-01    0.415E-02
DAV:  12    -0.465384429915E+03   -0.86084E-04   -0.72252E-05  1760   0.138E-01    0.304E-02
DAV:  13    -0.465384551460E+03   -0.12154E-03   -0.23688E-05  1376   0.767E-02    0.245E-02
DAV:  14    -0.465384850775E+03   -0.29931E-03   -0.30640E-04  2360   0.831E-02    0.174E-02
DAV:  15    -0.465384871712E+03   -0.20937E-04   -0.12749E-05  1336   0.765E-02    0.132E-02
DAV:  16    -0.465384886272E+03   -0.14560E-04   -0.16475E-05  1368   0.662E-02    0.103E-02
DAV:  17    -0.465384885058E+03    0.12132E-05   -0.26583E-05  1368   0.602E-02
   1 F= -.46538489E+03 E0= -.46538489E+03  d E =-.185146E-13
```

This is critic2's table, with the atoms in order of atomic number. Volumes are in bohr³, each of 0.14818 Å³. The last column has the valence electrons in each basin, and the columns cp, ncp and mult, which label the sites, aren't used. Nor are Pop and Lap, the sums of the whole density and its Laplacian, which the cusps spoil.

```
* Integrated atomic properties
# Integrable properties 1 to 4
# Id   cp   ncp   Name  Z   mult     Volume            Pop             Lap          electrons
  1    1    1      Cl   17  --   2.03006583E+02  1.75077891E+01 -1.46875168E-01  7.57201805E+00
  2    2    2      Cl   17  --   2.05128471E+02  1.78890237E+01 -1.58898826E-01  7.57385441E+00
  3    3    3      Cl   17  --   2.05540154E+02  1.72707576E+01  1.43094413E-01  7.57583011E+00
  4    4    4      Cl   17  --   2.06313079E+02  1.74071931E+01  1.05196534E-01  7.57452869E+00
  5    5    5      Cl   17  --   2.62055027E+02  1.81435829E+01 -1.17891886E-02  7.57743987E+00
  6    6    6      Cl   17  --   2.60189539E+02  1.85258452E+01  8.64466513E-02  7.57627048E+00
  7    7    7      Cl   17  --   2.18297939E+02  1.80298272E+01  2.42414822E-02  7.57245969E+00
  8    8    8      Cl   17  --   2.06887885E+02  1.71644864E+01  1.75353605E-01  7.57275286E+00
  9    9    9      Cl   17  --   3.52199969E+02  1.70045995E+01 -9.70046145E-03  7.41080690E+00
  10   10   10     Cl   17  --   2.27246488E+02  1.71298882E+01 -4.03047709E-03  7.49789067E+00
  11   11   11     Cl   17  --   3.41926102E+02  1.72237438E+01  9.50508188E-02  7.40694495E+00
  12   12   12     Cl   17  --   2.23891094E+02  1.84749504E+01  1.93660925E-01  7.50480335E+00
  13   13   13     Cl   17  --   2.11741518E+02  1.70803015E+01  8.02677760E-02  7.57311857E+00
  14   14   14     Cl   17  --   2.05576039E+02  1.73598550E+01 -2.62303840E-02  7.57628200E+00
  15   15   15     Cl   17  --   2.05065598E+02  1.81335195E+01  3.62993520E-01  7.57612171E+00
  16   16   16     Cl   17  --   2.04138974E+02  1.70048220E+01 -1.39133232E-01  7.57600717E+00
  17   17   17     Cl   17  --   2.28877159E+02  1.70806116E+01  1.53868444E-02  7.57487950E+00
  18   18   18     Cl   17  --   2.27007492E+02  1.70190702E+01  1.92804305E-01  7.57623779E+00
  19   19   19     Cl   17  --   2.05654053E+02  1.74298107E+01  1.24599254E-01  7.57459586E+00
  20   20   20     Cl   17  --   2.06433999E+02  1.73017405E+01  2.21467374E-01  7.57623859E+00
  21   21   21     Cl   17  --   2.06113244E+02  1.76394953E+01 -7.60407084E-01  7.57568547E+00
  22   22   22     Cl   17  --   2.25655449E+02  1.72141074E+01 -2.87439384E-03  7.57195013E+00
  23   23   23     Cl   17  --   2.58932599E+02  1.71734304E+01 -6.36178561E-02  7.57652843E+00
  24   24   24     Cl   17  --   2.65660823E+02  1.71805402E+01  1.16125165E-02  7.57937384E+00
  25   25   25     Cl   17  --   2.11249971E+02  1.71552825E+01 -1.88653459E-01  7.57457762E+00
  26   26   26     Cl   17  --   2.11512259E+02  1.74910940E+01  3.59980402E-01  7.57291833E+00
  27   27   27     Cl   17  --   2.04219652E+02  1.79615690E+01 -2.05938503E-01  7.57603781E+00
  28   28   28     Cl   17  --   2.10724367E+02  1.71460442E+01  4.95537505E-02  7.57321573E+00
  29   29   29     Cl   17  --   3.40232428E+02  1.80864975E+01 -1.70888879E-01  7.40343778E+00
  30   30   30     Cl   17  --   2.23953456E+02  1.93312322E+01  4.54625995E-01  7.49928641E+00
  31   31   31     Cl   17  --   3.59215555E+02  1.68483041E+01 -1.73569400E-01  7.41321274E+00
  32   32   32     Cl   17  --   2.28985008E+02  1.71473368E+01 -1.11896459E-01  7.50356340E+00
  33   33   33     In   49  --   9.20824735E+01  4.54406975E+01 -3.63610979E-03  1.12747794E+01
  34   34   34     In   49  --   9.20943849E+01  4.56160636E+01 -9.88956558E-02  1.12747763E+01
  35   35   35     In   49  --   9.22828830E+01  4.54270618E+01 -2.19615388E-02  1.12752067E+01
  36   36   36     In   49  --   9.22632508E+01  4.56509796E+01  1.41082784E-03  1.12751348E+01
  37   37   37     In   49  --   9.22070446E+01  4.59142630E+01 -1.08093762E-01  1.12751278E+01
  38   38   38     In   49  --   9.22142321E+01  4.79852199E+01 -5.10079671E-02  1.12751631E+01
  39   39   39     In   49  --   9.21684425E+01  4.57511948E+01 -4.63718469E-02  1.12751919E+01
  40   40   40     In   49  --   9.21785816E+01  4.54982623E+01 -5.59796611E-02  1.12750973E+01
  41   41   41     Te   52  --   1.21688594E+02  4.86998492E+01 -7.93956035E-02  4.18081654E+00
  42   42   42     Te   52  --   1.21913383E+02  4.93268937E+01 -5.79010779E-02  4.17984201E+00
------------------------------------------------------------------------------------------------
  Sum                            8.53472524E+03  1.02586684E+03 -1.95001584E-11  3.40000005E+02
```

critic2 took 13.9 s, reading the grids included, with 16 threads (AMD EPYC).

The basins hold 340.000 of the cell's 340 valence electrons, and fill 1264.72 of its 1264.72 Å³. An atom's charge is the valence count that the calculation gives it, less the electrons N in its basin. Its radius is that of a sphere of the basin's volume.

| Site | Atoms | Fractional position | Valence | N | Charge (e) | Volume (Å³) | Radius (Å) |
| --- | --- | --- | --- | --- | --- | --- | --- |
| In1 | 1 | 0.153 0.945 0.510 | 13 | 11.275 | +1.725 | 13.65 | 1.48 |
| In2 | 1 | 0.653 0.113 0.510 | 13 | 11.275 | +1.725 | 13.65 | 1.48 |
| In3 | 1 | 0.605 0.610 0.845 | 13 | 11.275 | +1.725 | 13.67 | 1.48 |
| In4 | 1 | 0.105 0.778 0.845 | 13 | 11.275 | +1.725 | 13.67 | 1.48 |
| In5 | 1 | 0.656 0.446 0.509 | 13 | 11.275 | +1.725 | 13.66 | 1.48 |
| In6 | 1 | 0.156 0.613 0.509 | 13 | 11.275 | +1.725 | 13.66 | 1.48 |
| In7 | 1 | 0.612 0.277 0.843 | 13 | 11.275 | +1.725 | 13.66 | 1.48 |
| In8 | 1 | 0.112 0.110 0.843 | 13 | 11.275 | +1.725 | 13.66 | 1.48 |
| Te1 | 1 | 0.718 0.921 0.176 | 6 | 4.181 | +1.819 | 18.03 | 1.63 |
| Te2 | 1 | 0.215 0.138 0.176 | 6 | 4.180 | +1.820 | 18.07 | 1.63 |
| Cl1 | 1 | 0.300 0.102 0.429 | 7 | 7.572 | -0.572 | 30.08 | 1.93 |
| Cl2 | 1 | 0.800 0.956 0.429 | 7 | 7.574 | -0.574 | 30.40 | 1.94 |
| Cl3 | 1 | 0.727 0.446 0.763 | 7 | 7.576 | -0.576 | 30.46 | 1.94 |
| Cl4 | 1 | 0.988 0.946 0.925 | 7 | 7.574 | -0.574 | 30.57 | 1.94 |
| Cl5 | 1 | 0.304 0.457 0.426 | 7 | 7.577 | -0.577 | 38.83 | 2.10 |
| Cl6 | 1 | 0.805 0.600 0.426 | 7 | 7.576 | -0.576 | 38.56 | 2.10 |
| Cl7 | 1 | 0.967 0.270 0.923 | 7 | 7.572 | -0.572 | 32.35 | 1.98 |
| Cl8 | 1 | 0.464 0.120 0.925 | 7 | 7.573 | -0.573 | 30.66 | 1.94 |
| Cl9 | 1 | 0.595 0.779 0.256 | 7 | 7.411 | -0.411 | 52.19 | 2.32 |
| Cl10 | 1 | 0.371 0.934 0.090 | 7 | 7.498 | -0.498 | 33.67 | 2.00 |
| Cl11 | 1 | 0.848 0.782 0.097 | 7 | 7.407 | -0.407 | 50.67 | 2.30 |
| Cl12 | 1 | 0.072 0.937 0.261 | 7 | 7.505 | -0.505 | 33.18 | 1.99 |
| Cl13 | 1 | 0.753 0.766 0.763 | 7 | 7.573 | -0.573 | 31.38 | 1.96 |
| Cl14 | 1 | 0.229 0.941 0.763 | 7 | 7.576 | -0.576 | 30.46 | 1.94 |
| Cl15 | 1 | 0.534 0.280 0.590 | 7 | 7.576 | -0.576 | 30.39 | 1.94 |
| Cl16 | 1 | 0.006 0.102 0.591 | 7 | 7.576 | -0.576 | 30.25 | 1.93 |
| Cl17 | 1 | 0.273 0.779 0.428 | 7 | 7.575 | -0.575 | 33.92 | 2.01 |
| Cl18 | 1 | 0.774 0.279 0.428 | 7 | 7.576 | -0.576 | 33.64 | 2.00 |
| Cl19 | 1 | 0.509 0.603 0.590 | 7 | 7.575 | -0.575 | 30.47 | 1.94 |
| Cl20 | 1 | 0.034 0.778 0.590 | 7 | 7.576 | -0.576 | 30.59 | 1.94 |
| Cl21 | 1 | 0.252 0.619 0.764 | 7 | 7.576 | -0.576 | 30.54 | 1.94 |
| Cl22 | 1 | 0.456 0.765 0.927 | 7 | 7.572 | -0.572 | 33.44 | 2.00 |
| Cl23 | 1 | 0.957 0.623 0.928 | 7 | 7.577 | -0.577 | 38.37 | 2.09 |
| Cl24 | 1 | 0.493 0.441 0.927 | 7 | 7.579 | -0.579 | 39.37 | 2.11 |
| Cl25 | 1 | 0.504 0.957 0.592 | 7 | 7.575 | -0.575 | 31.30 | 1.96 |
| Cl26 | 1 | 0.008 0.457 0.591 | 7 | 7.573 | -0.573 | 31.34 | 1.96 |
| Cl27 | 1 | 0.759 0.121 0.761 | 7 | 7.576 | -0.576 | 30.26 | 1.93 |
| Cl28 | 1 | 0.261 0.265 0.760 | 7 | 7.573 | -0.573 | 31.23 | 1.95 |
| Cl29 | 1 | 0.084 0.274 0.258 | 7 | 7.403 | -0.403 | 50.42 | 2.29 |
| Cl30 | 1 | 0.564 0.125 0.261 | 7 | 7.499 | -0.499 | 33.19 | 1.99 |
| Cl31 | 1 | 0.337 0.285 0.099 | 7 | 7.413 | -0.413 | 53.23 | 2.33 |
| Cl32 | 1 | 0.863 0.123 0.091 | 7 | 7.504 | -0.504 | 33.93 | 2.01 |

For an error bar the charges were found again in r²SCAN with lighter settings: 500 eV, a 2×1×1 mesh, a grid of 80×144×216 points and no rVV10.

```
* Integrated atomic properties
# Integrable properties 1 to 4
# Id   cp   ncp   Name  Z   mult     Volume            Pop             Lap          electrons
  1    1    1      Cl   17  --   2.02769418E+02  1.70823725E+01 -2.00303202E-01  7.57136974E+00
  2    2    2      Cl   17  --   2.04893376E+02  1.70321466E+01 -2.70567859E-01  7.57326604E+00
  3    3    3      Cl   17  --   2.05836779E+02  1.82461946E+01 -1.23574691E-01  7.57650802E+00
  4    4    4      Cl   17  --   2.06555796E+02  1.79690850E+01  1.08578301E-01  7.57523780E+00
  5    5    5      Cl   17  --   2.62080095E+02  1.77882498E+01  1.93460463E-01  7.57711902E+00
  6    6    6      Cl   17  --   2.60873962E+02  1.70504230E+01  8.97090341E-02  7.57593069E+00
  7    7    7      Cl   17  --   2.18027054E+02  1.73556560E+01  9.83497675E-01  7.57197621E+00
  8    8    8      Cl   17  --   2.06674071E+02  1.72153398E+01  1.22444879E+00  7.57223470E+00
  9    9    9      Cl   17  --   3.52534850E+02  1.67648384E+01 -3.48865542E-01  7.40940891E+00
  10   10   10     Cl   17  --   2.25944102E+02  1.66748970E+01  7.22435736E-03  7.49524046E+00
  11   11   11     Cl   17  --   3.42058325E+02  1.73095011E+01  1.86307930E-02  7.40526945E+00
  12   12   12     Cl   17  --   2.22809635E+02  1.73630525E+01  9.66072130E-01  7.50255213E+00
  13   13   13     Cl   17  --   2.11592336E+02  1.73524458E+01  9.96891186E-02  7.57265588E+00
  14   14   14     Cl   17  --   2.05873207E+02  1.69506195E+01 -4.18167075E-01  7.57693098E+00
  15   15   15     Cl   17  --   2.05360920E+02  1.68019472E+01 -3.38355663E-01  7.57676626E+00
  16   16   16     Cl   17  --   2.03903039E+02  1.68525790E+01 -3.85006101E+00  7.57535085E+00
  17   17   17     Cl   17  --   2.29103814E+02  1.71726139E+01 -5.07185551E-01  7.57569885E+00
  18   18   18     Cl   17  --   2.27320863E+02  1.72693468E+01  2.16617616E-01  7.57705574E+00
  19   19   19     Cl   17  --   2.05430202E+02  1.69564729E+01 -3.26650805E-01  7.57395691E+00
  20   20   20     Cl   17  --   2.06726428E+02  1.70575918E+01  7.11883014E-02  7.57686688E+00
  21   21   21     Cl   17  --   2.05894368E+02  2.09342518E+01  2.89326032E-01  7.57514780E+00
  22   22   22     Cl   17  --   2.25942844E+02  1.71792124E+01  9.56694118E-02  7.57134023E+00
  23   23   23     Cl   17  --   2.59109182E+02  1.67549736E+01 -4.90705322E-02  7.57619773E+00
  24   24   24     Cl   17  --   2.66804331E+02  1.69098365E+01 -2.84063385E-01  7.58020095E+00
  25   25   25     Cl   17  --   2.11105694E+02  1.77027936E+01  6.37547270E-01  7.57408414E+00
  26   26   26     Cl   17  --   2.11362423E+02  1.72154121E+01  4.04912597E-01  7.57242817E+00
  27   27   27     Cl   17  --   2.03986494E+02  1.67977131E+01 -4.49752669E-01  7.57542310E+00
  28   28   28     Cl   17  --   2.10572980E+02  1.87461944E+01  4.31980968E+00  7.57269608E+00
  29   29   29     Cl   17  --   3.41020688E+02  1.71144724E+01  9.34690642E-03  7.40175640E+00
  30   30   30     Cl   17  --   2.22612997E+02  1.74733816E+01  7.04129811E-01  7.49674675E+00
  31   31   31     Cl   17  --   3.59788671E+02  1.73451538E+01  3.49506364E-01  7.41177912E+00
  32   32   32     Cl   17  --   2.27690400E+02  1.72299903E+01 -1.13147116E+00  7.50126647E+00
  33   33   33     In   49  --   9.21770778E+01  4.90171681E+01  1.18551299E-01  1.12753566E+01
  34   34   34     In   49  --   9.21785977E+01  4.71982404E+01 -2.32654757E-01  1.12753315E+01
  35   35   35     In   49  --   9.23861356E+01  4.46321853E+01  6.80555182E-02  1.12758936E+01
  36   36   36     In   49  --   9.23651106E+01  4.49462568E+01  4.33028557E-02  1.12756689E+01
  37   37   37     In   49  --   9.23110283E+01  4.59327150E+01 -9.21647924E-03  1.12756806E+01
  38   38   38     In   49  --   9.23117938E+01  4.57821906E+01  1.71728524E-01  1.12757450E+01
  39   39   39     In   49  --   9.22696683E+01  6.24143648E+01 -1.03706220E+00  1.12756909E+01
  40   40   40     In   49  --   9.22853058E+01  8.45667085E+01 -1.52842661E+00  1.12756546E+01
  41   41   41     Te   52  --   1.21970107E+02  4.83940978E+01 -2.64491117E-02  4.18771468E+00
  42   42   42     Te   52  --   1.22211073E+02  5.29074855E+01 -5.91045591E-02  4.18680259E+00
------------------------------------------------------------------------------------------------
  Sum                            8.53472524E+03  1.08146017E+03 -2.25462427E-11  3.40000002E+02
```

critic2 took 10.4 s, reading the grids included, with 16 threads (AMD EPYC).

Then they were found with those settings in the hybrid HSE06.

```
       N       E                     dE             d eps       ncg     rms          rms(c)
DAV:   1    -0.159572501864E+03   -0.15957E+03   -0.42509E+00  1456   0.224E+01    0.342E+00
DAV:   2    -0.159632207152E+03   -0.59705E-01   -0.47408E-01  1536   0.314E+00    0.350E+00
DAV:   3    -0.159634640243E+03   -0.24331E-02   -0.34872E-02  1504   0.202E+00    0.299E+00
DAV:   4    -0.159633863633E+03    0.77661E-03   -0.22204E-03   608   0.684E-01    0.227E+00
DAV:   5    -0.159633551413E+03    0.31222E-03   -0.22294E-03   648   0.534E-01    0.179E+00
DAV:   6    -0.159633369925E+03    0.18149E-03   -0.91411E-04   504   0.410E-01    0.135E+00
DAV:   7    -0.159633301142E+03    0.68783E-04   -0.90880E-04   432   0.484E-01    0.103E+00
DAV:   8    -0.159633293712E+03    0.74299E-05   -0.88342E-04   432   0.455E-01    0.776E-01
DAV:   9    -0.159633327132E+03   -0.33420E-04   -0.86997E-04   432   0.480E-01    0.592E-01
DAV:  10    -0.159633376553E+03   -0.49421E-04   -0.79721E-04   432   0.457E-01    0.448E-01
DAV:  11    -0.159633436979E+03   -0.60426E-04   -0.76136E-04   432   0.447E-01    0.343E-01
DAV:  12    -0.159633497471E+03   -0.60492E-04   -0.68491E-04   432   0.431E-01    0.260E-01
DAV:  13    -0.159633557272E+03   -0.59801E-04   -0.63545E-04   432   0.408E-01    0.201E-01
DAV:  14    -0.159633611502E+03   -0.54230E-04   -0.56112E-04   432   0.398E-01
   1 F= -.15963361E+03 E0= -.15963361E+03  d E =-.334047E-12
```

```
* Integrated atomic properties
# Integrable properties 1 to 4
# Id   cp   ncp   Name  Z   mult     Volume            Pop             Lap          electrons
  1    1    1      Cl   17  --   2.02750522E+02  1.70828391E+01 -2.26172913E-01  7.57175824E+00
  2    2    2      Cl   17  --   2.04889850E+02  1.70326965E+01 -2.80177184E-01  7.57373825E+00
  3    3    3      Cl   17  --   2.05822572E+02  1.82466580E+01 -1.50652045E-01  7.57694265E+00
  4    4    4      Cl   17  --   2.06551535E+02  1.79696251E+01  1.01375288E-01  7.57576718E+00
  5    5    5      Cl   17  --   2.61967098E+02  1.77891670E+01  1.87186289E-01  7.57801824E+00
  6    6    6      Cl   17  --   2.60750136E+02  1.70513246E+01  8.81442965E-02  7.57680242E+00
  7    7    7      Cl   17  --   2.17845427E+02  1.73560741E+01  9.29334196E-01  7.57225842E+00
  8    8    8      Cl   17  --   2.06657522E+02  1.72157512E+01  1.27889073E+00  7.57260568E+00
  9    9    9      Cl   17  --   3.52960781E+02  1.67681932E+01 -3.26610383E-01  7.41304722E+00
  10   10   10     Cl   17  --   2.26395145E+02  1.66917726E+01  2.44038549E-02  7.51198536E+00
  11   11   11     Cl   17  --   3.42336702E+02  1.73121491E+01  4.34888093E-03  7.40819040E+00
  12   12   12     Cl   17  --   2.23285518E+02  1.73815190E+01  9.40556443E-01  7.52084528E+00
  13   13   13     Cl   17  --   2.11614930E+02  1.73531601E+01  9.10233313E-02  7.57339330E+00
  14   14   14     Cl   17  --   2.05859739E+02  1.69511687E+01 -4.09461378E-01  7.57745521E+00
  15   15   15     Cl   17  --   2.05345912E+02  1.68024766E+01 -2.06084377E-01  7.57729217E+00
  16   16   16     Cl   17  --   2.03893566E+02  1.68531857E+01 -3.70753392E+00  7.57593167E+00
  17   17   17     Cl   17  --   2.28957936E+02  1.71732533E+01 -4.97196770E-01  7.57628323E+00
  18   18   18     Cl   17  --   2.27164872E+02  1.72700348E+01  9.76845216E-02  7.57770377E+00
  19   19   19     Cl   17  --   2.05426379E+02  1.69569367E+01 -3.55819143E-01  7.57444090E+00
  20   20   20     Cl   17  --   2.06717080E+02  1.70581566E+01  6.84394246E-02  7.57741257E+00
  21   21   21     Cl   17  --   2.05895743E+02  2.09347490E+01  2.97358407E-01  7.57572003E+00
  22   22   22     Cl   17  --   2.25780211E+02  1.71796958E+01  9.77502672E-02  7.57174714E+00
  23   23   23     Cl   17  --   2.59037797E+02  1.67560971E+01 -6.32967715E-02  7.57728067E+00
  24   24   24     Cl   17  --   2.66745049E+02  1.69108585E+01 -2.29886189E-01  7.58116147E+00
  25   25   25     Cl   17  --   2.11126012E+02  1.77036548E+01  6.31147922E-01  7.57495937E+00
  26   26   26     Cl   17  --   2.11386739E+02  1.72160690E+01  4.20995933E-01  7.57315266E+00
  27   27   27     Cl   17  --   2.03977564E+02  1.67982797E+01 -4.43952621E-01  7.57594373E+00
  28   28   28     Cl   17  --   2.10594803E+02  1.87469917E+01  4.25187238E+00  7.57352224E+00
  29   29   29     Cl   17  --   3.41370351E+02  1.71168655E+01  2.60262204E-02  7.40444631E+00
  30   30   30     Cl   17  --   2.23030645E+02  1.74903547E+01  6.34083262E-01  7.51356224E+00
  31   31   31     Cl   17  --   3.60319599E+02  1.73488323E+01  2.82402292E-01  7.41573101E+00
  32   32   32     Cl   17  --   2.28223103E+02  1.72484688E+01 -1.15554033E+00  7.51956749E+00
  33   33   33     In   49  --   9.21711705E+01  4.90152434E+01  1.14121776E-01  1.12733004E+01
  34   34   34     In   49  --   9.21700313E+01  4.71963135E+01 -2.31872421E-01  1.12732299E+01
  35   35   35     In   49  --   9.23690608E+01  4.46303325E+01  6.94707978E-02  1.12738386E+01
  36   36   36     In   49  --   9.23554375E+01  4.49444721E+01  4.86538330E-02  1.12737055E+01
  37   37   37     In   49  --   9.22939700E+01  4.59308930E+01 -6.28441990E-03  1.12737066E+01
  38   38   38     In   49  --   9.22961116E+01  4.57803125E+01  1.72645910E-01  1.12737686E+01
  39   39   39     In   49  --   9.22597165E+01  6.24125633E+01 -1.06920025E+00  1.12737682E+01
  40   40   40     In   49  --   9.22793105E+01  8.45650305E+01 -1.55071871E+00  1.12737961E+01
  41   41   41     Te   52  --   1.20803473E+02  4.83522612E+01 -4.11242756E-02  4.14646261E+00
  42   42   42     Te   52  --   1.21046121E+02  5.28655772E+01  9.36678396E-02  4.14575855E+00
------------------------------------------------------------------------------------------------
  Sum                            8.53472524E+03  1.08146006E+03 -3.38527817E-11  3.40000002E+02
```

The error bar is the root of the sum of the squares of the two changes in each element's mean. It covers the settings and the choice between these two functionals, and not the choice of how to divide space.

| Element | First run (e) | Lighter settings (e) | HSE06 (e) | ± |
| --- | --- | --- | --- | --- |
| In | +1.725 | +1.724 | +1.726 | 0.002 |
| Te | +1.820 | +1.813 | +1.854 | 0.042 |
| Cl | -0.545 | -0.544 | -0.547 | 0.003 |

Hirshfeld's rule divides space otherwise. It shares the density at each point among the atoms in proportion to their free, neutral densities, and usually gives smaller charges. Here it was applied to the smooth valence density of the first run.

```
* Integrated atomic properties
# Integrable properties 1 to 4
# Id   cp   ncp   Name  Z   mult     Volume            Pop             Lap          electrons
  1    1    1      Cl   17  --   1.74870762E+02  1.70806315E+01 -7.40010758E-01  7.14262608E+00
  2    2    2      Cl   17  --   1.76485742E+02  1.74616231E+01 -7.47378403E-01  7.14425992E+00
  3    3    3      Cl   17  --   1.75001117E+02  1.68357767E+01 -7.61565180E-01  7.13871936E+00
  4    4    4      Cl   17  --   1.77094847E+02  1.69791660E+01 -7.42176495E-01  7.14436420E+00
  5    5    5      Cl   17  --   2.18545952E+02  1.77132455E+01 -7.61218539E-01  7.14497420E+00
  6    6    6      Cl   17  --   2.17434067E+02  1.80953269E+01 -7.64370264E-01  7.14360550E+00
  7    7    7      Cl   17  --   1.88872911E+02  1.76017171E+01 -7.48989460E-01  7.14214552E+00
  8    8    8      Cl   17  --   1.77898636E+02  1.67371818E+01 -7.37292006E-01  7.14327414E+00
  9    9    9      Cl   17  --   3.15699754E+02  1.66858355E+01 -5.22145713E-01  7.07901139E+00
  10   10   10     Cl   17  --   1.99602927E+02  1.67953417E+01 -6.93679262E-01  7.15410093E+00
  11   11   11     Cl   17  --   3.06305259E+02  1.69038923E+01 -5.25738379E-01  7.07390397E+00
  12   12   12     Cl   17  --   1.97492469E+02  1.81386780E+01 -7.16046662E-01  7.15955029E+00
  13   13   13     Cl   17  --   1.80897641E+02  1.66481070E+01 -7.51545698E-01  7.13878209E+00
  14   14   14     Cl   17  --   1.74829428E+02  1.69244925E+01 -7.64468693E-01  7.13879912E+00
  15   15   15     Cl   17  --   1.74437069E+02  1.76982528E+01 -7.71976252E-01  7.13873303E+00
  16   16   16     Cl   17  --   1.74022239E+02  1.65707353E+01 -7.59695437E-01  7.13978873E+00
  17   17   17     Cl   17  --   1.94559641E+02  1.66502557E+01 -7.44610367E-01  7.14237970E+00
  18   18   18     Cl   17  --   1.92814033E+02  1.65888352E+01 -7.44982494E-01  7.14386826E+00
  19   19   19     Cl   17  --   1.75375832E+02  1.69955008E+01 -7.64187923E-01  7.13813414E+00
  20   20   20     Cl   17  --   1.75604988E+02  1.68665054E+01 -7.63824566E-01  7.13888394E+00
  21   21   21     Cl   17  --   1.75641604E+02  1.72054400E+01 -7.67888757E-01  7.13950641E+00
  22   22   22     Cl   17  --   1.91667441E+02  1.67866104E+01 -7.38359203E-01  7.14224064E+00
  23   23   23     Cl   17  --   2.20352147E+02  1.67418868E+01 -7.55927045E-01  7.14286449E+00
  24   24   24     Cl   17  --   2.21325404E+02  1.67485564E+01 -7.56515210E-01  7.14531339E+00
  25   25   25     Cl   17  --   1.80424357E+02  1.67234343E+01 -7.52993073E-01  7.14060969E+00
  26   26   26     Cl   17  --   1.80698777E+02  1.70587349E+01 -7.56614680E-01  7.13840790E+00
  27   27   27     Cl   17  --   1.74062429E+02  1.75273292E+01 -7.70042716E-01  7.13966035E+00
  28   28   28     Cl   17  --   1.80042465E+02  1.67139332E+01 -7.52074302E-01  7.13895736E+00
  29   29   29     Cl   17  --   3.06161241E+02  1.77667755E+01 -5.26861371E-01  7.07043639E+00
  30   30   30     Cl   17  --   1.97499965E+02  1.89945173E+01 -7.14242917E-01  7.15330183E+00
  31   31   31     Cl   17  --   3.22570929E+02  1.65288901E+01 -5.23697960E-01  7.08084269E+00
  32   32   32     Cl   17  --   2.00870412E+02  1.68121799E+01 -7.03898924E-01  7.15942943E+00
  33   33   33     In   49  --   1.85144580E+02  4.67429936E+01  2.28595817E+00  1.25834377E+01
  34   34   34     In   49  --   1.84942873E+02  4.69183475E+01  2.28852988E+00  1.25834200E+01
  35   35   35     In   49  --   2.06710427E+02  4.67275065E+01  2.27863996E+00  1.25820522E+01
  36   36   36     In   49  --   1.94566528E+02  4.69520740E+01  2.28220338E+00  1.25826158E+01
  37   37   37     In   49  --   2.08292677E+02  4.72150255E+01  2.29363653E+00  1.25823266E+01
  38   38   38     In   49  --   2.08750693E+02  4.92859309E+01  2.28797847E+00  1.25823083E+01
  39   39   39     In   49  --   1.94043331E+02  4.70527675E+01  2.28509418E+00  1.25831657E+01
  40   40   40     In   49  --   1.85044927E+02  4.68003844E+01  2.28892775E+00  1.25835804E+01
  41   41   41     Te   52  --   2.24085387E+02  4.99828656E+01  2.37447549E+00  5.50848207E+00
  42   42   42     Te   52  --   2.23981332E+02  5.06095525E+01  2.37957489E+00  5.50714091E+00
------------------------------------------------------------------------------------------------
  Sum                            8.53472524E+03  1.02586684E+03 -1.57985625E-10  3.40000005E+02
```

critic2 took 22.9 s, reading the grids included, with 16 threads (AMD EPYC).

| Element | Valence | Mean N | Hirshfeld charge (e) | Bader charge (e) |
| --- | --- | --- | --- | --- |
| In | 13 | 12.583 | +0.417 | +1.725 |
| Te | 6 | 5.508 | +0.492 | +1.820 |
| Cl | 7 | 7.135 | -0.135 | -0.545 |

The nominal charges are oxidation states that were assumed with the composition, and not calculated, so they need not be this structure's. Against them the mean Bader charges are In +1.72 for +3 (57%), Te +1.82 for +4 (45%) and Cl -0.54 for -1 (54%).

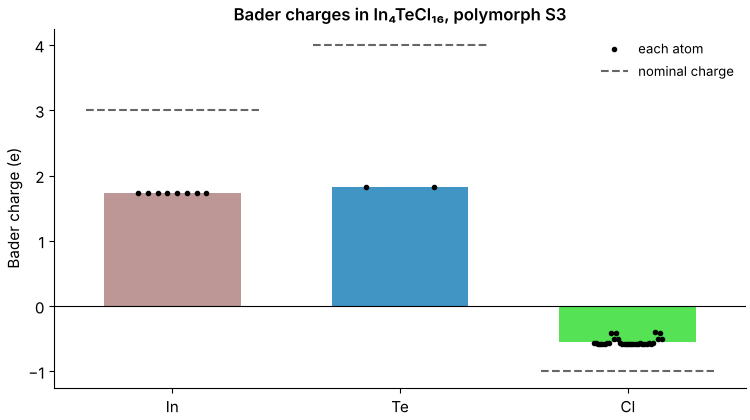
The Bader charge of each atom (dots) and each element's mean (bars), with the assumed nominal charges (dashed).

Neighbours are pairs with no third atom in the sphere that they span, and within 1.2 times either atom's nearest distance, with each distance scaled by the two covalent radii. A contact with under a fifth of the density of the densest one between the same elements is left out, as is one whose line dips twice. Along each pair's straight line the density of all electrons was interpolated, and its least value found. That lies close to the bond critical point of an unbent bond. It is low where closed shells touch, and higher where electrons are shared. Its place divides the distance into two radii.

| Pair | Distance (Å) | In the cell | Least density (e/Å³) | First radius (Å) | Second radius (Å) |
| --- | --- | --- | --- | --- | --- |
| Te2–Cl29 | 2.333 | 1 | 0.710 | 1.12 | 1.21 |
| Te1–Cl11 | 2.336 | 1 | 0.707 | 1.12 | 1.21 |
| Te1–Cl9 | 2.341 | 1 | 0.699 | 1.12 | 1.22 |
| Te2–Cl31 | 2.343 | 1 | 0.696 | 1.12 | 1.22 |
| Te1–Cl10 | 2.531 | 1 | 0.492 | 1.24 | 1.29 |
| Te2–Cl30 | 2.535 | 1 | 0.488 | 1.24 | 1.29 |
| Te2–Cl32 | 2.561 | 1 | 0.466 | 1.25 | 1.31 |
| Te1–Cl12 | 2.566 | 1 | 0.462 | 1.26 | 1.31 |
| Te2–Cl12 | 2.914 | 1 | 0.243 | 1.46 | 1.46 |
| Te1–Cl32 | 2.930 | 1 | 0.236 | 1.47 | 1.47 |
| Te1–Cl30 | 2.968 | 1 | 0.220 | 1.48 | 1.48 |
| Te2–Cl10 | 2.992 | 1 | 0.210 | 1.50 | 1.50 |
| In7–Cl7 | 2.524 | 1 | 0.397 | 1.19 | 1.34 |
| In2–Cl1 | 2.525 | 1 | 0.396 | 1.19 | 1.34 |
| In2–Cl16 | 2.526 | 1 | 0.395 | 1.19 | 1.34 |
| In6–Cl19 | 2.526 | 1 | 0.394 | 1.19 | 1.34 |
| In1–Cl1 | 2.527 | 1 | 0.394 | 1.19 | 1.34 |
| In3–Cl22 | 2.527 | 1 | 0.394 | 1.19 | 1.34 |
| In3–Cl21 | 2.527 | 1 | 0.394 | 1.19 | 1.34 |
| In4–Cl13 | 2.527 | 1 | 0.394 | 1.19 | 1.34 |
| In5–Cl18 | 2.527 | 1 | 0.394 | 1.19 | 1.34 |
| In8–Cl27 | 2.527 | 1 | 0.394 | 1.19 | 1.34 |
| In4–Cl22 | 2.528 | 1 | 0.393 | 1.19 | 1.34 |
| In2–Cl2 | 2.529 | 1 | 0.393 | 1.19 | 1.34 |
| In6–Cl17 | 2.529 | 1 | 0.393 | 1.19 | 1.34 |
| In7–Cl28 | 2.529 | 1 | 0.393 | 1.19 | 1.34 |
| In8–Cl8 | 2.529 | 1 | 0.392 | 1.19 | 1.34 |
| In1–Cl20 | 2.530 | 1 | 0.392 | 1.19 | 1.34 |
| In1–Cl25 | 2.530 | 1 | 0.392 | 1.19 | 1.34 |
| In1–Cl2 | 2.530 | 1 | 0.392 | 1.19 | 1.34 |
| In5–Cl15 | 2.530 | 1 | 0.392 | 1.19 | 1.34 |
| In5–Cl26 | 2.530 | 1 | 0.391 | 1.19 | 1.34 |
| In3–Cl3 | 2.531 | 1 | 0.391 | 1.19 | 1.34 |
| In4–Cl4 | 2.531 | 1 | 0.391 | 1.19 | 1.34 |
| In6–Cl6 | 2.531 | 1 | 0.391 | 1.19 | 1.34 |
| In7–Cl3 | 2.531 | 1 | 0.391 | 1.19 | 1.34 |
| In7–Cl8 | 2.531 | 1 | 0.391 | 1.19 | 1.34 |
| In4–Cl14 | 2.532 | 1 | 0.390 | 1.19 | 1.34 |
| In8–Cl14 | 2.532 | 1 | 0.390 | 1.19 | 1.34 |
| In8–Cl7 | 2.532 | 1 | 0.390 | 1.19 | 1.34 |
| In2–Cl15 | 2.533 | 1 | 0.389 | 1.19 | 1.34 |
| In3–Cl23 | 2.533 | 1 | 0.389 | 1.19 | 1.34 |
| In5–Cl5 | 2.533 | 1 | 0.389 | 1.19 | 1.34 |
| In5–Cl19 | 2.533 | 1 | 0.389 | 1.19 | 1.34 |
| In6–Cl26 | 2.533 | 1 | 0.389 | 1.19 | 1.34 |
| In6–Cl20 | 2.534 | 1 | 0.388 | 1.19 | 1.34 |
| In7–Cl27 | 2.534 | 1 | 0.388 | 1.19 | 1.34 |
| In8–Cl28 | 2.534 | 1 | 0.388 | 1.19 | 1.34 |
| In5–Cl6 | 2.535 | 1 | 0.388 | 1.19 | 1.34 |
| In8–Cl4 | 2.535 | 1 | 0.387 | 1.19 | 1.34 |
| In1–Cl17 | 2.536 | 1 | 0.387 | 1.19 | 1.34 |
| In1–Cl16 | 2.536 | 1 | 0.386 | 1.19 | 1.34 |
| In6–Cl5 | 2.536 | 1 | 0.387 | 1.19 | 1.34 |
| In2–Cl25 | 2.537 | 1 | 0.386 | 1.19 | 1.34 |
| In3–Cl24 | 2.537 | 1 | 0.386 | 1.19 | 1.34 |
| In4–Cl23 | 2.537 | 1 | 0.386 | 1.19 | 1.34 |
| In4–Cl21 | 2.537 | 1 | 0.386 | 1.19 | 1.34 |
| In3–Cl13 | 2.538 | 1 | 0.385 | 1.19 | 1.35 |
| In7–Cl24 | 2.539 | 1 | 0.384 | 1.19 | 1.35 |
| In2–Cl18 | 2.540 | 1 | 0.383 | 1.19 | 1.35 |

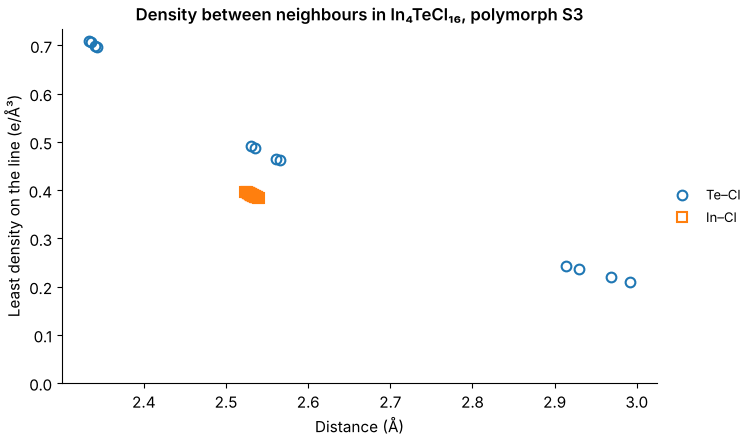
The least electron density on the straight line between each pair of neighbours, against their distance.

This is the density in e/Å³ along the densest contact of each pair of elements, against the share of the way from the first atom to the second.

| Share | Te–Cl, 2.33 Å | In–Cl, 2.52 Å |
| --- | --- | --- |
| 0.15 | 32.1 | 22.2 |
| 0.20 | 16 | 12 |
| 0.25 | 6.27 | 5.1 |
| 0.30 | 2.54 | 2.1 |
| 0.35 | 1.29 | 0.957 |
| 0.40 | 0.867 | 0.538 |
| 0.45 | 0.729 | 0.408 |
| 0.50 | 0.716 | 0.41 |
| 0.55 | 0.789 | 0.5 |
| 0.60 | 0.944 | 0.674 |
| 0.65 | 1.18 | 0.947 |
| 0.70 | 1.5 | 1.33 |
| 0.75 | 1.83 | 1.76 |
| 0.80 | 2.46 | 2.24 |
| 0.85 | 7.31 | 5.09 |

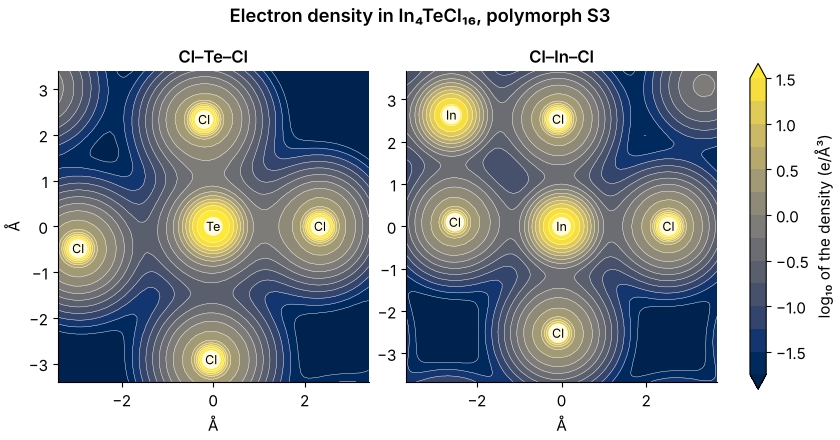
The density of all electrons in planes through Cl–Te–Cl and Cl–In–Cl, with contours a quarter of a decade apart. Atoms within 0.35 Å of a plane are labelled.

The electron localisation function, ELF, is near 1 where electrons pair, 0.5 in a uniform gas, and near 0 between closed shells. It was found from the smooth valence orbitals on a grid of 40×70×108 points, so it is only qualitative near a nucleus, and means nothing inside the cores. These are its values along the same lines.

| Share | Te–Cl | In–Cl |
| --- | --- | --- |
| 0.25 | 0.77 | 0.13 |
| 0.30 | 0.77 | 0.21 |
| 0.35 | 0.75 | 0.21 |
| 0.40 | 0.73 | 0.17 |
| 0.45 | 0.72 | 0.18 |
| 0.50 | 0.72 | 0.36 |
| 0.55 | 0.75 | 0.63 |
| 0.60 | 0.77 | 0.79 |
| 0.65 | 0.79 | 0.85 |
| 0.70 | 0.77 | 0.86 |
| 0.75 | 0.71 | 0.84 |

| Pair | Mean ELF where the density is least |
| --- | --- |
| Te–Cl | 0.52 |
| In–Cl | 0.23 |

Its maxima above 0.6 that lie over 0.45 Å from every nucleus mark bonding pairs, lone pairs, or the closed outer shell of an anion or a cation. One this close to a heavy atom can lie inside its core. In a void with almost no density the function is unreliable. Those over 0.5 Å beyond the nearest atom's covalent radius aren't listed. This is the highest beside each site.

| Nearest site | ELF | Fractional position | Distance (Å) | Next nearest | Its distance (Å) |
| --- | --- | --- | --- | --- | --- |
| Te2 | 0.95 | 0.250 0.086 0.157 | 0.72 | Cl10 | 2.27 |
| Te1 | 0.95 | 0.700 0.971 0.194 | 0.66 | Cl30 | 2.32 |
| Cl11 | 0.91 | 0.950 0.757 0.120 | 0.78 | Te1 | 2.64 |
| Cl6 | 0.91 | 0.825 0.571 0.389 | 0.76 | In6 | 2.85 |
| Cl29 | 0.91 | 0.000 0.314 0.231 | 0.81 | Te2 | 2.66 |
| Cl26 | 0.91 | 0.000 0.486 0.630 | 0.76 | In6 | 2.86 |
| Cl3 | 0.91 | 0.850 0.443 0.769 | 0.78 | In7 | 2.84 |
| Cl14 | 0.91 | 0.350 0.943 0.769 | 0.77 | In8 | 2.84 |
| Cl7 | 0.91 | 0.025 0.329 0.917 | 0.77 | In7 | 2.86 |
| Cl5 | 0.91 | 0.325 0.486 0.389 | 0.77 | In5 | 2.85 |
| Cl13 | 0.91 | 0.700 0.829 0.769 | 0.79 | In4 | 2.83 |
| Cl8 | 0.91 | 0.525 0.057 0.926 | 0.80 | In8 | 2.93 |
| Cl19 | 0.91 | 0.500 0.571 0.630 | 0.79 | In5 | 2.85 |
| Cl15 | 0.91 | 0.600 0.286 0.630 | 0.77 | In5 | 2.85 |
| Cl1 | 0.91 | 0.300 0.071 0.389 | 0.78 | In1 | 2.83 |
| Cl24 | 0.91 | 0.375 0.443 0.926 | 0.76 | In3 | 2.88 |
| Cl21 | 0.91 | 0.200 0.557 0.769 | 0.77 | In3 | 2.84 |
| Cl22 | 0.91 | 0.425 0.729 0.963 | 0.81 | In4 | 2.80 |
| Cl2 | 0.91 | 0.800 0.986 0.389 | 0.78 | In2 | 2.84 |
| Cl25 | 0.91 | 0.475 0.986 0.630 | 0.78 | In1 | 2.81 |
| Cl28 | 0.91 | 0.275 0.229 0.722 | 0.80 | In8 | 2.83 |
| Cl17 | 0.91 | 0.200 0.771 0.389 | 0.79 | In6 | 2.82 |
| Cl16 | 0.91 | 0.000 0.071 0.630 | 0.77 | In1 | 2.84 |
| Cl18 | 0.91 | 0.700 0.286 0.389 | 0.80 | In5 | 2.83 |
| Cl31 | 0.91 | 0.450 0.300 0.120 | 0.79 | Te2 | 2.63 |
| Cl20 | 0.91 | 0.100 0.771 0.630 | 0.78 | In6 | 2.84 |
| Cl27 | 0.91 | 0.775 0.143 0.722 | 0.76 | In8 | 2.87 |
| Cl9 | 0.91 | 0.475 0.771 0.241 | 0.79 | Te1 | 2.65 |
| Cl4 | 0.91 | 0.050 0.943 0.963 | 0.74 | In4 | 2.85 |
| Cl23 | 0.91 | 0.000 0.557 0.926 | 0.79 | In3 | 2.81 |
| Cl30 | 0.91 | 0.525 0.100 0.296 | 0.75 | Te2 | 2.76 |
| Cl10 | 0.91 | 0.400 0.971 0.056 | 0.79 | Te1 | 2.82 |
| Cl32 | 0.91 | 0.900 0.100 0.056 | 0.75 | Te2 | 2.79 |
| Cl12 | 0.91 | 0.050 0.971 0.296 | 0.77 | Te1 | 2.87 |

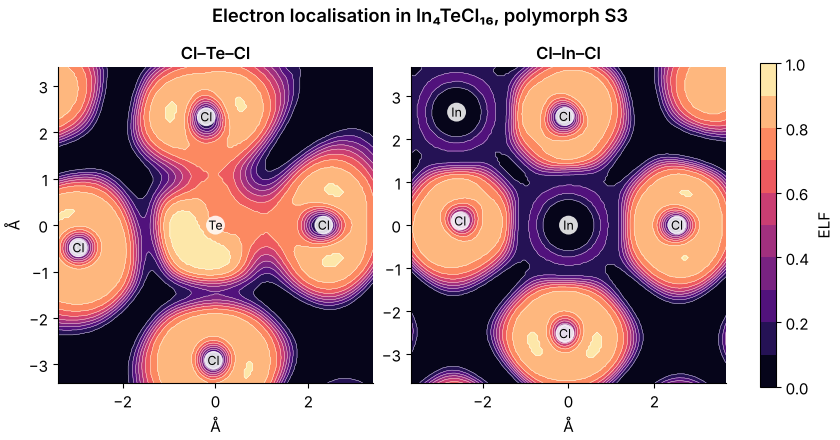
The electron localisation function of the valence electrons in planes through Cl–Te–Cl and Cl–In–Cl. Atoms within 0.35 Å of a plane are labelled, and values inside their cores mean nothing. Any specks or ragged edges where the density is low are numerical noise.

VASP averages an electron's electrostatic energy in the smooth density over a small sphere round each nucleus. Between atoms of one element, a lower energy tends to bind the core electrons more tightly. It isn't a core level, which also feels exchange and correlation, and the true shape of the atom's own shells inside its sphere. So calculated core levels can split by more or less. These are VASP's values in eV, with the atoms in order of atomic number.

```
 average (electrostatic) potential at core
       1-152.3320       2-152.3242       3-152.3452       4-152.3264       5-152.3349
       6-152.3434       7-152.3125       8-152.3342       9-152.5565      10-152.1798
      11-152.6055      12-152.1325      13-152.3408      14-152.3415      15-152.3431
      16-152.3262      17-152.3268      18-152.3244      19-152.3528      20-152.3432
      21-152.3411      22-152.3363      23-152.3506      24-152.3339      25-152.3154
      26-152.3467      27-152.3273      28-152.3340      29-152.6273      30-152.1819
      31-152.5479      32-152.1397      33 -83.0476      34 -83.0480      35 -83.0638
      36 -83.0602      37 -83.0607      38 -83.0603      39 -83.0499      40 -83.0500
      41-100.4945      42-100.5087
```

| Site | Energy at the core (eV) | Below the element's mean (eV) | Madelung potential of the Bader charges (V) | Of the nominal charges (V) |
| --- | --- | --- | --- | --- |
| In1 | -83.048 | -0.01 | -11.76 | -20.60 |
| In2 | -83.048 | -0.01 | -11.77 | -20.62 |
| In3 | -83.064 | +0.01 | -11.92 | -21.06 |
| In4 | -83.060 | +0.01 | -11.84 | -20.85 |
| In5 | -83.061 | +0.01 | -11.93 | -21.08 |
| In6 | -83.060 | +0.01 | -11.92 | -21.06 |
| In7 | -83.050 | -0.01 | -11.82 | -20.80 |
| In8 | -83.050 | -0.01 | -11.69 | -20.48 |
| Te1 | -100.495 | -0.01 | -12.33 | -25.86 |
| Te2 | -100.509 | +0.01 | -12.29 | -25.79 |
| Cl1 | -152.332 | -0.01 | +6.60 | +11.49 |
| Cl2 | -152.324 | -0.02 | +6.62 | +11.53 |
| Cl3 | -152.345 | 0.00 | +6.38 | +10.81 |
| Cl4 | -152.326 | -0.02 | +6.57 | +11.41 |
| Cl5 | -152.335 | -0.01 | +6.15 | +10.19 |
| Cl6 | -152.343 | 0.00 | +6.14 | +10.21 |
| Cl7 | -152.312 | -0.03 | +6.41 | +10.97 |
| Cl8 | -152.334 | -0.01 | +6.58 | +11.45 |
| Cl9 | -152.556 | +0.21 | +3.29 | +8.78 |
| Cl10 | -152.180 | -0.16 | +5.34 | +12.37 |
| Cl11 | -152.606 | +0.26 | +3.39 | +9.00 |
| Cl12 | -152.132 | -0.21 | +5.48 | +12.55 |
| Cl13 | -152.341 | 0.00 | +6.26 | +10.64 |
| Cl14 | -152.341 | 0.00 | +6.50 | +11.09 |
| Cl15 | -152.343 | 0.00 | +6.42 | +10.91 |
| Cl16 | -152.326 | -0.02 | +6.48 | +11.05 |
| Cl17 | -152.327 | -0.02 | +6.27 | +10.64 |
| Cl18 | -152.324 | -0.02 | +6.25 | +10.56 |
| Cl19 | -152.353 | +0.01 | +6.38 | +10.80 |
| Cl20 | -152.343 | 0.00 | +6.43 | +10.93 |
| Cl21 | -152.341 | 0.00 | +6.39 | +10.81 |
| Cl22 | -152.336 | -0.01 | +6.32 | +10.75 |
| Cl23 | -152.351 | +0.01 | +6.12 | +10.17 |
| Cl24 | -152.334 | -0.01 | +6.15 | +10.21 |
| Cl25 | -152.315 | -0.03 | +6.30 | +10.75 |
| Cl26 | -152.347 | 0.00 | +6.20 | +10.51 |
| Cl27 | -152.327 | -0.02 | +6.50 | +11.10 |
| Cl28 | -152.334 | -0.01 | +6.26 | +10.68 |
| Cl29 | -152.627 | +0.28 | +3.29 | +8.87 |
| Cl30 | -152.182 | -0.16 | +5.42 | +12.47 |
| Cl31 | -152.548 | +0.20 | +3.39 | +8.93 |
| Cl32 | -152.140 | -0.20 | +5.45 | +12.53 |

The Madelung potentials are Ewald sums over point charges at the other nuclei. A higher one binds electrons more tightly, but it leaves out the atom's own charge and the shapes of its neighbours, so it need not follow small shifts. Their energy, E = ½ Σ qV, is -3.72 eV per atom with the Bader charges and -12.52 with the nominal ones.

## Thermal expansion and heat capacity of polymorph S3

The phonons here are calculated in the learned interatomic potential that was used for the structure search.

A harmonic crystal doesn't expand. A real one does because its frequencies change with strain, so that straining it can lower the phonons' free energy at the cost of some elastic energy. Two routes are taken. The first expands to first order about the static structure, which gives every direction. The second finds the least of the free energy over several volumes, which also gives the bulk modulus against temperature, but it keeps the static shape of the cell at each volume. Neither includes the change of frequency that the phonons' own amplitudes bring.

### Polymorph S3

The structure (P1, 42 atoms) was taken from DFT and relaxed again in the learned potential, since phonons need a structure at rest in the forces that are used. Its volume went from 30.112 to 29.410 Å³ per atom, a change of −2.3%, and the furthest that an atom moved within the cell was 0.156 Å. The conventional cell is then a = 6.407, b = 10.999 and c = 17.678 Å, with α = 90.0°, β = 97.4° and γ = 90.1°.

The force constants come from moving each of the 42 atoms of the primitive cell by ±0.02 Å along three axes, in a supercell of 1428 atoms whose shortest repeat is 36.3 Å. On a mesh of 12×8×4 wave vectors, which avoids Γ, the frequencies reach 11.43 THz and average 5.01 THz. As interpolated, the lowest is imaginary, at 0.16i THz, and the 0.02% of the modes that are imaginary or under 0.1 THz are left out of every sum.

The softest interpolated modes were calculated again in supercells that hold their wave vectors, which are given in the conventional cell's reciprocal axes.

| q | Atoms in the supercell | Lowest mode as interpolated (THz) | Calculated directly (THz) |
| --- | --- | --- | --- |
| (−1/24, 1/12, −1/8) | 1008 | 0.17i | 0.18 |
| (0, 0, 1/2) | 84 | 0.18i | 0.23 |

The mesh's modes are spread as follows, per atom of the crystal. Each mode is divided among the elements by their shares of its kinetic energy.

| Frequency (THz) | All | Cl | In | Te |
| --- | --- | --- | --- | --- |
| 0.00 to 0.38 | 0.0120 | 0.0062 | 0.0027 | 0.0032 |
| 0.38 to 0.76 | 0.0728 | 0.0397 | 0.0146 | 0.0184 |
| 0.76 to 1.14 | 0.1305 | 0.0751 | 0.0412 | 0.0141 |
| 1.14 to 1.52 | 0.1507 | 0.0856 | 0.0576 | 0.0075 |
| 1.52 to 1.91 | 0.1434 | 0.0740 | 0.0598 | 0.0095 |
| 1.91 to 2.29 | 0.0840 | 0.0441 | 0.0317 | 0.0081 |
| 2.29 to 2.67 | 0.2072 | 0.1627 | 0.0322 | 0.0123 |
| 2.67 to 3.05 | 0.2111 | 0.1733 | 0.0300 | 0.0077 |
| 3.05 to 3.43 | 0.1226 | 0.1003 | 0.0204 | 0.0020 |
| 3.43 to 3.81 | 0.1587 | 0.1178 | 0.0395 | 0.0014 |
| 3.81 to 4.19 | 0.1576 | 0.0841 | 0.0700 | 0.0035 |
| 4.19 to 4.57 | 0.1478 | 0.1192 | 0.0199 | 0.0087 |
| 4.57 to 4.95 | 0.0346 | 0.0324 | 0.0002 | 0.0019 |
| 4.95 to 5.33 | 0.0508 | 0.0471 | 0.0004 | 0.0034 |
| 5.33 to 5.72 | 0.0858 | 0.0828 | 0.0004 | 0.0027 |
| 5.72 to 6.10 | 0.0505 | 0.0491 | 0.0012 | 0.0001 |
| 6.10 to 6.48 | 0.0422 | 0.0407 | 0.0014 | 0.0001 |
| 6.48 to 6.86 | 0.1119 | 0.1077 | 0.0034 | 0.0007 |
| 6.86 to 7.24 | 0.1157 | 0.1024 | 0.0088 | 0.0045 |
| 7.24 to 7.62 | 0.0931 | 0.0740 | 0.0149 | 0.0043 |
| 7.62 to 8.00 | 0.1541 | 0.1186 | 0.0324 | 0.0031 |
| 8.00 to 8.38 | 0.1233 | 0.1030 | 0.0188 | 0.0014 |
| 8.38 to 8.76 | 0.2542 | 0.2292 | 0.0238 | 0.0013 |
| 8.76 to 9.14 | 0.1808 | 0.1368 | 0.0427 | 0.0014 |
| 9.14 to 9.53 | 0.0088 | 0.0055 | 0.0029 | 0.0004 |
| 10.67 to 11.05 | 0.0408 | 0.0312 | 0.0001 | 0.0095 |
| 11.05 to 11.43 | 0.0544 | 0.0429 | 0.0001 | 0.0114 |

#### Heat capacity and entropy

With x = hν/kT, a mode adds k·x²eˣ/(eˣ − 1)² to the heat capacity, k[x/(eˣ − 1) − ln(1 − e⁻ˣ)] to the entropy, and hν/2 + kT ln(1 − e⁻ˣ) to the free energy. These are averaged over the mesh, and given per atom. The mean square frequency is 33.39 THz², which corresponds to a Debye temperature of (h/k)·√(5⟨ν²⟩/3) = 358 K.

| T (K) | Free energy (meV) | Energy (meV) | Entropy (k) | Cv (k) | Cv (J/(g K)) |
| --- | --- | --- | --- | --- | --- |
| 0 | 31.06 | 31.06 | 0.0000 | 0.0000 | 0.0000 |
| 30 | 30.75 | 31.64 | 0.3435 | 0.5740 | 0.0868 |
| 40 | 30.37 | 32.24 | 0.5428 | 0.8198 | 0.1240 |
| 50 | 29.81 | 33.04 | 0.7503 | 1.0449 | 0.1581 |
| 75 | 27.63 | 35.83 | 1.2685 | 1.5252 | 0.2308 |
| 100 | 24.36 | 39.54 | 1.7605 | 1.8947 | 0.2867 |
| 125 | 20.08 | 43.92 | 2.2139 | 2.1637 | 0.3274 |
| 150 | 14.86 | 48.80 | 2.6263 | 2.3556 | 0.3564 |
| 200 | 1.95 | 59.52 | 3.3401 | 2.5932 | 0.3923 |
| 250 | −13.76 | 71.00 | 3.9342 | 2.7240 | 0.4121 |
| 300 | −31.82 | 82.92 | 4.4382 | 2.8017 | 0.4239 |
| 350 | −51.90 | 95.10 | 4.8741 | 2.8512 | 0.4314 |
| 400 | −73.75 | 107.46 | 5.2571 | 2.8844 | 0.4364 |
| 450 | −97.15 | 119.94 | 5.5983 | 2.9076 | 0.4399 |
| 500 | −121.94 | 132.51 | 5.9056 | 2.9245 | 0.4425 |
| 600 | −175.20 | 157.82 | 6.4409 | 2.9469 | 0.4458 |
| 700 | −232.72 | 183.27 | 6.8963 | 2.9606 | 0.4479 |
| 800 | −293.89 | 208.83 | 7.2922 | 2.9696 | 0.4493 |
| 900 | −358.27 | 234.45 | 7.6424 | 2.9757 | 0.4502 |
| 1000 | −425.50 | 260.11 | 7.9562 | 2.9802 | 0.4509 |

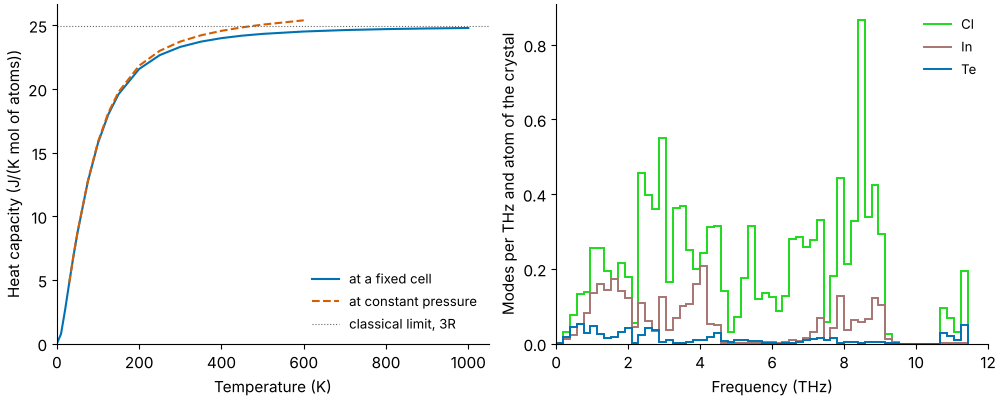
The lattice's heat capacity in S3 (left), and the density of the phonons from which it comes, divided among the elements by their shares of each mode's kinetic energy (right). The curve at constant pressure ends before the strain from warming passes 1.7% in the mean or 3% in one direction.

#### Stiffness

The cell was strained by ±0.6% in each of the six Voigt directions, with shears as engineering strains, and its atoms were relaxed each time. x, y and z are the Cartesian axes in which the conventional cell's unit vectors are a = (1.000, 0.000, 0.000), b = (−0.002, 1.000, 0.000), c = (−0.130, −0.001, 0.992). Stresses are in GPa, and positive in tension.

| Strain | xx | yy | zz | yz | xz | xy | Energy (meV/atom) | Largest shift (Å) |
| --- | --- | --- | --- | --- | --- | --- | --- | --- |
| +xx | 0.193 | 0.077 | 0.020 | 0.001 | −0.001 | 0.001 | 0.109 | 0.016 |
| −xx | −0.199 | −0.079 | −0.021 | −0.001 | 0.000 | −0.001 | 0.111 | 0.016 |
| +yy | 0.078 | 0.176 | 0.020 | 0.001 | 0.003 | 0.000 | 0.100 | 0.021 |
| −yy | −0.079 | −0.182 | −0.021 | −0.001 | −0.003 | 0.000 | 0.101 | 0.023 |
| +zz | 0.019 | 0.019 | 0.093 | 0.002 | 0.004 | −0.001 | 0.054 | 0.033 |
| −zz | −0.022 | −0.022 | −0.101 | −0.002 | −0.006 | 0.001 | 0.056 | 0.040 |
| +yz | 0.001 | 0.001 | 0.001 | 0.018 | 0.001 | 0.002 | 0.012 | 0.019 |
| −yz | −0.001 | −0.002 | −0.003 | −0.019 | −0.001 | −0.002 | 0.012 | 0.019 |
| +xz | 0.000 | 0.003 | 0.004 | 0.001 | 0.021 | 0.001 | 0.013 | 0.019 |
| −xz | 0.000 | −0.003 | −0.006 | −0.001 | −0.021 | −0.001 | 0.013 | 0.020 |
| +xy | 0.001 | 0.000 | 0.000 | 0.002 | 0.001 | 0.050 | 0.029 | 0.016 |
| −xy | −0.001 | −0.001 | 0.001 | −0.002 | −0.001 | −0.050 | 0.029 | 0.016 |

Each column of the stiffness is the difference between two such stresses over 0.012. So C₁₁ = (0.193 − (−0.199))/0.012 = 32.7 GPa. Making the matrix symmetric and giving it the relaxed structure's symmetry changes no entry by more than 0.1 GPa.

| C (GPa) | xx | yy | zz | yz | xz | xy |
| --- | --- | --- | --- | --- | --- | --- |
| xx | 32.7 | 13.0 | 3.4 | 0.2 | 0.0 | 0.1 |
| yy | 13.0 | 29.9 | 3.4 | 0.2 | 0.5 | 0.1 |
| zz | 3.4 | 3.4 | 16.1 | 0.3 | 0.8 | −0.1 |
| yz | 0.2 | 0.2 | 0.3 | 3.1 | 0.1 | 0.3 |
| xz | 0.0 | 0.5 | 0.8 | 0.1 | 3.5 | 0.1 |
| xy | 0.1 | 0.1 | −0.1 | 0.3 | 0.1 | 8.3 |

Its least eigenvalue is 3.0 GPa, so it resists every strain. Its inverse is the compliance S, and one over the sum of S's upper left nine entries is the static bulk modulus under even pressure, 10.8 GPa.

#### Grüneisen parameters

The force constants were calculated again in each of the twelve strained cells. A mode with eigenvector e and angular frequency ω then has γᵢ = −⟨e|∂D/∂εᵢ|e⟩/(2ω²) = −∂ln ω/∂εᵢ, where D is the dynamical matrix, and its volume parameter is the mean of γ along x, y and z. The optical modes at Γ are these. Modes within 0.005 THz share their mean. No separate long-range electric term is added to the phonons, so the splitting of longitudinal from transverse optical modes is missing at Γ and rough near it.

| Mode | THz | Mostly | γ xx | γ yy | γ zz | γ volume |
| --- | --- | --- | --- | --- | --- | --- |
| 4 | 0.49 | Cl 54% | 1.94 | −3.01 | 4.18 | 1.04 |
| 5 | 0.51 | Cl 49% | 1.64 | 0.66 | 7.09 | 3.13 |
| 6 | 0.53 | Cl 51% | 2.02 | 0.65 | 7.07 | 3.25 |
| 7 | 0.55 | Cl 48% | 1.02 | 1.56 | 7.33 | 3.30 |
| 8 | 0.66 | Cl 85% | 1.34 | 0.23 | −2.23 | −0.22 |
| 9 | 0.96 | Cl 56% | 2.56 | 0.34 | 5.65 | 2.85 |
| 10 | 0.97 | Cl 78% | 2.56 | 0.34 | 5.65 | 2.85 |
| 11 | 1.02 | Cl 58% | 1.23 | −0.20 | 1.65 | 0.90 |
| 12 | 1.04 | Cl 71% | −0.16 | −0.55 | 0.34 | −0.12 |
| 13 | 1.15 | In 51% | 2.00 | 1.69 | 6.30 | 3.33 |
| 14 | 1.19 | Cl 51% | 1.70 | 1.91 | 6.40 | 3.34 |
| 15 | 1.36 | In 50% | 0.66 | 0.10 | 3.31 | 1.36 |
| 16 | 1.39 | In 58% | 0.84 | 0.55 | 2.83 | 1.41 |
| 17 | 1.51 | Cl 78% | 3.70 | 0.59 | 1.76 | 2.02 |
| 18 | 1.54 | Cl 54% | 0.62 | 0.94 | 1.60 | 1.06 |
| 19 | 1.54 | Cl 54% | 0.64 | 0.74 | 1.79 | 1.06 |
| 20 | 1.74 | Cl 70% | 2.10 | 0.59 | 3.50 | 2.06 |
| 21 | 1.97 | Cl 63% | 1.13 | 0.26 | 1.88 | 1.09 |
| 22 | 2.02 | In 79% | −0.03 | −0.10 | 0.01 | −0.04 |
| 23 | 2.03 | Cl 46% | 0.31 | 0.07 | 0.91 | 0.43 |
| 24 | 2.06 | Cl 64% | 0.77 | 0.46 | 2.01 | 1.08 |
| 25 | 2.38 | Cl 75% | 1.01 | 1.34 | 0.04 | 0.79 |
| 26 | 2.41 | Cl 77% | 0.90 | 0.87 | 0.16 | 0.64 |
| 27 | 2.47 | Cl 78% | 1.16 | 1.89 | 0.37 | 1.14 |
| 28 | 2.54 | Cl 84% | 1.08 | 0.96 | 0.39 | 0.81 |
| 29 | 2.54 | Cl 94% | 1.08 | 0.96 | 0.39 | 0.81 |
| 30 | 2.55 | Cl 86% | 0.92 | 0.86 | 0.36 | 0.71 |
| 31 | 2.59 | Cl 50% | 0.25 | 0.16 | 0.27 | 0.23 |
| 32 | 2.60 | Cl 67% | 0.69 | 0.47 | 0.44 | 0.53 |
| 33 | 2.61 | Cl 54% | 0.38 | 0.15 | 0.52 | 0.35 |
| 34 | 2.64 | Cl 78% | 0.35 | 1.01 | 0.58 | 0.65 |
| 35 | 2.69 | Cl 91% | 0.71 | 1.50 | 0.27 | 0.82 |
| 36 | 2.81 | Cl 95% | 0.78 | 1.57 | 0.66 | 1.00 |
| 37 | 2.88 | Cl 91% | 0.30 | 0.50 | 1.06 | 0.62 |
| 38 | 2.92 | Cl 71% | 0.73 | 0.57 | 0.27 | 0.52 |
| 39 | 2.94 | Cl 92% | 1.54 | 1.64 | 0.19 | 1.13 |
| 40 | 2.95 | Cl 69% | 0.57 | 0.74 | 0.35 | 0.55 |
| 41 | 2.97 | Cl 60% | 0.45 | 1.31 | 0.31 | 0.69 |
| 42 | 2.98 | Cl 52% | 0.33 | 1.46 | 0.30 | 0.70 |
| 43 | 3.02 | Cl 95% | 1.38 | 1.59 | 0.44 | 1.14 |
| 44 | 3.13 | Cl 86% | 0.37 | 0.45 | 1.57 | 0.80 |
| 45 | 3.28 | Cl 89% | 1.83 | 0.77 | 0.34 | 0.98 |
| 46 | 3.29 | Cl 89% | 1.13 | 0.82 | 0.26 | 0.74 |
| 47 | 3.34 | Cl 87% | 1.05 | 0.80 | 0.37 | 0.74 |
| 48 | 3.35 | Cl 88% | 1.67 | 0.80 | 0.70 | 1.06 |
| 49 | 3.51 | Cl 80% | 0.92 | 0.17 | 0.50 | 0.53 |
| 50 | 3.54 | Cl 83% | 0.93 | 0.52 | 0.58 | 0.68 |
| 51 | 3.58 | Cl 79% | 0.27 | 0.77 | 0.51 | 0.52 |
| 52 | 3.58 | Cl 80% | 0.23 | 0.95 | 0.68 | 0.62 |
| 53 | 3.64 | Cl 95% | 1.61 | 1.72 | 0.57 | 1.30 |
| 54 | 3.72 | Cl 97% | 1.61 | 1.68 | 0.80 | 1.36 |
| 55 | 3.73 | Cl 98% | 0.64 | 0.34 | 0.63 | 0.54 |
| 56 | 3.91 | Cl 73% | 0.00 | 0.24 | 0.71 | 0.32 |
| 57 | 4.02 | In 81% | 0.02 | −0.07 | 0.08 | 0.01 |
| 58 | 4.02 | In 80% | −0.05 | −0.03 | 0.09 | 0.01 |
| 59 | 4.03 | In 80% | −0.05 | −0.03 | 0.09 | 0.01 |
| 60 | 4.03 | In 81% | −0.05 | −0.03 | 0.09 | 0.01 |
| 61 | 4.14 | Cl 59% | −0.13 | 0.16 | −0.41 | −0.12 |
| 62 | 4.20 | Cl 75% | −0.04 | 0.24 | −0.27 | −0.02 |
| 63 | 4.23 | In 58% | 0.01 | 0.30 | 0.27 | 0.20 |
| 64 | 4.25 | Cl 91% | 0.28 | 0.11 | 0.58 | 0.33 |
| 65 | 4.39 | Cl 84% | 0.85 | 0.61 | 0.66 | 0.71 |
| 66 | 4.41 | Cl 85% | 0.88 | 0.63 | 0.68 | 0.73 |
| 67 | 4.47 | Cl 96% | −0.05 | 0.07 | 0.58 | 0.20 |
| 68 | 4.56 | Cl 76% | 0.15 | 0.01 | 0.61 | 0.25 |
| 69 | 4.65 | Cl 96% | 0.09 | 0.23 | 1.62 | 0.65 |
| 70 | 5.43 | Cl 100% | 1.04 | 0.98 | 0.19 | 0.74 |
| 71 | 5.44 | Cl 100% | 1.04 | 0.95 | 0.20 | 0.73 |
| 72 | 5.47 | Cl 100% | 1.01 | 1.03 | 0.28 | 0.77 |
| 73 | 5.50 | Cl 93% | 0.78 | 0.79 | 0.24 | 0.60 |
| 74 | 5.54 | Cl 93% | 0.78 | 0.74 | 0.13 | 0.55 |
| 75 | 5.56 | Cl 98% | 0.90 | 0.91 | 0.36 | 0.73 |
| 76 | 5.62 | Cl 93% | 0.77 | 0.78 | 0.29 | 0.62 |
| 77 | 5.79 | Cl 94% | 0.55 | 0.87 | 0.06 | 0.49 |
| 78 | 5.81 | Cl 94% | 0.50 | 0.90 | 0.17 | 0.52 |
| 79 | 6.51 | Cl 97% | 1.22 | 0.32 | 0.11 | 0.55 |
| 80 | 6.54 | Cl 98% | 1.31 | 0.32 | 0.19 | 0.61 |
| 81 | 6.59 | Cl 97% | 0.27 | 1.28 | 0.12 | 0.56 |
| 82 | 6.62 | Cl 98% | 0.47 | 1.12 | 0.18 | 0.59 |
| 83 | 6.80 | Cl 85% | 0.45 | 0.50 | −0.02 | 0.31 |
| 84 | 6.91 | Cl 97% | 1.09 | 0.16 | 0.13 | 0.46 |
| 85 | 6.94 | Cl 95% | 0.78 | 0.56 | 0.17 | 0.50 |
| 86 | 7.07 | Cl 90% | 0.82 | 0.26 | 0.21 | 0.43 |
| 87 | 7.09 | Cl 87% | 0.48 | 0.51 | 0.18 | 0.39 |
| 88 | 7.19 | Cl 77% | 1.25 | 0.42 | 0.28 | 0.65 |
| 89 | 7.21 | Cl 77% | 1.20 | 0.46 | 0.34 | 0.66 |
| 90 | 7.27 | Cl 79% | 0.49 | 1.12 | 0.21 | 0.61 |
| 91 | 7.29 | Cl 77% | 0.42 | 1.15 | 0.29 | 0.62 |
| 92 | 7.30 | Cl 81% | 0.73 | 0.71 | 0.12 | 0.52 |
| 93 | 7.35 | Cl 82% | 0.59 | 1.02 | 0.31 | 0.64 |
| 94 | 7.46 | Cl 76% | 0.30 | 0.29 | −0.31 | 0.10 |
| 95 | 7.85 | Cl 86% | 0.98 | 0.72 | 0.04 | 0.58 |
| 96 | 7.86 | Cl 84% | 0.89 | 0.80 | 0.07 | 0.59 |
| 97 | 7.87 | Cl 78% | 0.96 | 0.78 | 0.08 | 0.61 |
| 98 | 7.89 | Cl 77% | 1.02 | 0.73 | 0.11 | 0.62 |
| 99 | 7.98 | Cl 71% | 0.87 | 0.65 | 0.13 | 0.55 |
| 100 | 8.08 | Cl 82% | 0.54 | 0.36 | 0.39 | 0.43 |
| 101 | 8.13 | Cl 77% | 0.62 | 0.42 | 0.20 | 0.41 |
| 102 | 8.19 | Cl 88% | 0.43 | 0.28 | 0.54 | 0.42 |
| 103 | 8.22 | Cl 80% | 0.30 | 0.38 | 0.11 | 0.26 |
| 104 | 8.28 | Cl 90% | 0.37 | 0.22 | 0.65 | 0.41 |
| 105 | 8.35 | Cl 98% | 0.31 | 0.32 | 0.21 | 0.28 |
| 106 | 8.42 | Cl 99% | 0.33 | 0.36 | 0.31 | 0.33 |
| 107 | 8.48 | Cl 97% | 0.20 | 0.41 | 0.21 | 0.28 |
| 108 | 8.51 | Cl 95% | 0.23 | 0.38 | 0.26 | 0.29 |
| 109 | 8.53 | Cl 99% | 0.42 | 0.38 | 0.16 | 0.32 |
| 110 | 8.56 | Cl 100% | 0.45 | 0.39 | 0.18 | 0.34 |
| 111 | 8.58 | Cl 99% | 0.34 | 0.41 | 0.10 | 0.28 |
| 112 | 8.59 | Cl 99% | 0.34 | 0.41 | 0.10 | 0.28 |
| 113 | 8.79 | Cl 64% | 0.60 | 0.68 | 0.02 | 0.43 |
| 114 | 8.83 | Cl 76% | 0.38 | 0.42 | 0.16 | 0.32 |
| 115 | 8.84 | Cl 80% | 0.33 | 0.38 | 0.16 | 0.29 |
| 116 | 8.88 | Cl 76% | 0.31 | 0.46 | 0.24 | 0.34 |
| 117 | 8.92 | Cl 76% | 0.31 | 0.43 | 0.25 | 0.33 |
| 118 | 8.92 | Cl 82% | 0.31 | 0.43 | 0.25 | 0.33 |
| 119 | 8.93 | Cl 81% | 0.34 | 0.39 | 0.30 | 0.34 |
| 120 | 8.94 | Cl 77% | 0.35 | 0.44 | 0.31 | 0.37 |
| 121 | 9.01 | Cl 74% | 0.34 | 0.46 | 0.36 | 0.38 |
| 122 | 9.37 | Cl 59% | 0.71 | 0.75 | 0.13 | 0.53 |
| 123 | 10.80 | Cl 77% | −0.10 | −0.02 | −0.22 | −0.11 |
| 124 | 11.05 | Cl 77% | −0.04 | −0.03 | −0.34 | −0.14 |
| 125 | 11.29 | Cl 80% | 0.03 | 0.01 | 0.26 | 0.10 |
| 126 | 11.34 | Cl 77% | 0.08 | 0.06 | 0.37 | 0.17 |

Over the whole mesh, with the branches numbered by frequency at each wave vector:

| Branch | Range (THz) | Mean γ | Its standard deviation | Heat capacity at 300 K (k) | Mostly |
| --- | --- | --- | --- | --- | --- |
| 1 | 0.16i to 0.63 | 1.43 | 2.56 | 0.968 | Cl 53% |
| 2 | 0.15 to 0.77 | 1.78 | 0.66 | 0.999 | Cl 53% |
| 3 | 0.22 to 1.02 | 1.65 | 0.63 | 0.999 | Cl 54% |
| 4 | 0.44 to 1.10 | 2.04 | 0.77 | 0.999 | Cl 55% |
| 5 | 0.50 to 1.19 | 1.81 | 0.74 | 0.998 | Cl 56% |
| 6 | 0.55 to 1.22 | 1.47 | 0.71 | 0.998 | Cl 57% |
| 7 | 0.61 to 1.26 | 1.80 | 0.76 | 0.998 | Cl 58% |
| 8 | 0.67 to 1.27 | 1.84 | 0.81 | 0.998 | Cl 65% |
| 9 | 0.82 to 1.31 | 1.81 | 0.79 | 0.997 | Cl 60% |
| 10 | 0.95 to 1.35 | 1.69 | 0.75 | 0.997 | Cl 59% |
| 11 | 0.96 to 1.41 | 1.32 | 0.60 | 0.997 | Cl 55% |
| 12 | 1.02 to 1.48 | 1.21 | 0.54 | 0.997 | Cl 54% |
| 13 | 1.09 to 1.51 | 0.89 | 0.66 | 0.996 | Cl 55% |
| 14 | 1.14 to 1.56 | 1.31 | 0.66 | 0.996 | Cl 53% |
| 15 | 1.19 to 1.59 | 1.14 | 0.55 | 0.995 | Cl 51% |
| 16 | 1.33 to 1.70 | 1.23 | 0.77 | 0.995 | Cl 49% |
| 17 | 1.51 to 1.73 | 1.36 | 0.76 | 0.995 | Cl 62% |
| 18 | 1.54 to 1.75 | 0.93 | 0.30 | 0.994 | Cl 50% |
| 19 | 1.55 to 1.79 | 0.80 | 0.23 | 0.994 | In 51% |
| 20 | 1.74 to 1.82 | 1.38 | 0.45 | 0.993 | Cl 63% |
| 21 | 1.79 to 1.97 | 1.08 | 0.43 | 0.993 | Cl 61% |
| 22 | 1.83 to 2.04 | 0.79 | 0.58 | 0.992 | In 46% |
| 23 | 1.85 to 2.39 | 0.57 | 0.28 | 0.991 | In 56% |
| 24 | 1.88 to 2.43 | 0.89 | 0.29 | 0.991 | Cl 57% |
| 25 | 1.91 to 2.45 | 0.81 | 0.28 | 0.990 | Cl 62% |
| 26 | 2.03 to 2.47 | 0.77 | 0.21 | 0.989 | Cl 63% |
| 27 | 2.32 to 2.51 | 1.13 | 0.24 | 0.988 | Cl 80% |
| 28 | 2.36 to 2.52 | 0.97 | 0.35 | 0.988 | Cl 78% |
| 29 | 2.38 to 2.54 | 1.02 | 0.37 | 0.987 | Cl 80% |
| 30 | 2.40 to 2.58 | 1.00 | 0.37 | 0.987 | Cl 80% |
| 31 | 2.42 to 2.59 | 0.74 | 0.57 | 0.987 | Cl 79% |
| 32 | 2.45 to 2.68 | 0.79 | 0.18 | 0.986 | Cl 86% |
| 33 | 2.51 to 2.70 | 0.58 | 0.27 | 0.985 | Cl 79% |
| 34 | 2.59 to 2.74 | 0.61 | 0.23 | 0.985 | Cl 78% |
| 35 | 2.63 to 2.77 | 0.72 | 0.22 | 0.985 | Cl 83% |
| 36 | 2.67 to 2.82 | 0.74 | 0.30 | 0.984 | Cl 83% |
| 37 | 2.79 to 2.88 | 0.67 | 0.07 | 0.983 | Cl 88% |
| 38 | 2.82 to 2.92 | 0.71 | 0.07 | 0.983 | Cl 83% |
| 39 | 2.86 to 2.94 | 0.74 | 0.07 | 0.982 | Cl 82% |
| 40 | 2.88 to 2.97 | 0.80 | 0.08 | 0.982 | Cl 85% |
| 41 | 2.92 to 3.00 | 0.83 | 0.10 | 0.982 | Cl 84% |
| 42 | 2.94 to 3.17 | 0.70 | 0.13 | 0.981 | Cl 75% |
| 43 | 2.97 to 3.34 | 0.72 | 0.19 | 0.980 | Cl 76% |
| 44 | 3.00 to 3.39 | 0.84 | 0.19 | 0.979 | Cl 81% |
| 45 | 3.02 to 3.44 | 0.78 | 0.16 | 0.977 | Cl 80% |
| 46 | 3.08 to 3.47 | 0.84 | 0.16 | 0.977 | Cl 82% |
| 47 | 3.28 to 3.51 | 0.87 | 0.14 | 0.976 | Cl 86% |
| 48 | 3.29 to 3.53 | 0.80 | 0.13 | 0.975 | Cl 82% |
| 49 | 3.32 to 3.56 | 0.75 | 0.13 | 0.975 | Cl 80% |
| 50 | 3.33 to 3.59 | 0.76 | 0.13 | 0.974 | Cl 79% |
| 51 | 3.35 to 3.70 | 0.52 | 0.26 | 0.973 | Cl 78% |
| 52 | 3.37 to 3.79 | 0.58 | 0.27 | 0.972 | Cl 69% |
| 53 | 3.39 to 3.82 | 0.55 | 0.18 | 0.972 | Cl 71% |
| 54 | 3.46 to 3.87 | 0.54 | 0.21 | 0.971 | Cl 64% |
| 55 | 3.66 to 3.92 | 0.39 | 0.22 | 0.970 | Cl 61% |
| 56 | 3.81 to 4.00 | 0.28 | 0.10 | 0.968 | Cl 61% |
| 57 | 3.84 to 4.13 | 0.27 | 0.13 | 0.967 | In 50% |
| 58 | 3.88 to 4.15 | 0.21 | 0.10 | 0.966 | In 53% |
| 59 | 3.91 to 4.18 | 0.22 | 0.11 | 0.966 | In 52% |
| 60 | 3.95 to 4.21 | 0.21 | 0.09 | 0.965 | Cl 49% |
| 61 | 4.08 to 4.22 | 0.04 | 0.19 | 0.964 | Cl 75% |
| 62 | 4.12 to 4.34 | 0.27 | 0.22 | 0.963 | Cl 78% |
| 63 | 4.18 to 4.39 | 0.34 | 0.19 | 0.962 | Cl 80% |
| 64 | 4.23 to 4.43 | 0.40 | 0.13 | 0.961 | Cl 84% |
| 65 | 4.30 to 4.47 | 0.58 | 0.05 | 0.960 | Cl 78% |
| 66 | 4.34 to 4.50 | 0.54 | 0.12 | 0.959 | Cl 80% |
| 67 | 4.47 to 4.55 | 0.36 | 0.13 | 0.958 | Cl 82% |
| 68 | 4.56 to 4.63 | 0.38 | 0.10 | 0.956 | Cl 93% |
| 69 | 4.64 to 5.06 | 0.23 | 0.21 | 0.951 | Cl 89% |
| 70 | 5.09 to 5.44 | 0.61 | 0.24 | 0.943 | Cl 95% |
| 71 | 5.15 to 5.47 | 0.73 | 0.09 | 0.942 | Cl 98% |
| 72 | 5.21 to 5.51 | 0.60 | 0.25 | 0.940 | Cl 94% |
| 73 | 5.24 to 5.56 | 0.72 | 0.13 | 0.939 | Cl 97% |
| 74 | 5.32 to 5.66 | 0.65 | 0.24 | 0.937 | Cl 95% |
| 75 | 5.56 to 6.30 | 0.63 | 0.08 | 0.930 | Cl 97% |
| 76 | 5.59 to 6.38 | 0.65 | 0.07 | 0.929 | Cl 98% |
| 77 | 5.84 to 6.47 | 0.55 | 0.05 | 0.923 | Cl 97% |
| 78 | 5.88 to 6.53 | 0.56 | 0.05 | 0.921 | Cl 96% |
| 79 | 6.41 to 6.82 | 0.48 | 0.03 | 0.914 | Cl 96% |
| 80 | 6.45 to 6.86 | 0.50 | 0.04 | 0.912 | Cl 96% |
| 81 | 6.50 to 6.90 | 0.49 | 0.04 | 0.911 | Cl 96% |
| 82 | 6.53 to 6.95 | 0.50 | 0.03 | 0.909 | Cl 96% |
| 83 | 6.70 to 7.02 | 0.50 | 0.04 | 0.906 | Cl 96% |
| 84 | 6.73 to 7.08 | 0.52 | 0.03 | 0.904 | Cl 96% |
| 85 | 6.81 to 7.10 | 0.50 | 0.05 | 0.902 | Cl 91% |
| 86 | 6.88 to 7.16 | 0.49 | 0.07 | 0.900 | Cl 89% |
| 87 | 6.99 to 7.24 | 0.38 | 0.14 | 0.898 | Cl 83% |
| 88 | 7.16 to 7.29 | 0.54 | 0.06 | 0.896 | Cl 83% |
| 89 | 7.19 to 7.34 | 0.51 | 0.11 | 0.895 | Cl 81% |
| 90 | 7.27 to 7.38 | 0.54 | 0.07 | 0.893 | Cl 80% |
| 91 | 7.30 to 7.45 | 0.50 | 0.11 | 0.891 | Cl 80% |
| 92 | 7.33 to 7.70 | 0.32 | 0.12 | 0.886 | Cl 72% |
| 93 | 7.36 to 7.83 | 0.55 | 0.10 | 0.882 | Cl 77% |
| 94 | 7.48 to 7.86 | 0.58 | 0.12 | 0.880 | Cl 79% |
| 95 | 7.81 to 7.88 | 0.62 | 0.03 | 0.879 | Cl 80% |
| 96 | 7.82 to 7.90 | 0.63 | 0.02 | 0.878 | Cl 79% |
| 97 | 7.84 to 7.96 | 0.56 | 0.06 | 0.877 | Cl 77% |
| 98 | 7.88 to 8.02 | 0.50 | 0.05 | 0.876 | Cl 73% |
| 99 | 7.94 to 8.12 | 0.43 | 0.08 | 0.873 | Cl 83% |
| 100 | 8.06 to 8.23 | 0.38 | 0.05 | 0.870 | Cl 86% |
| 101 | 8.13 to 8.36 | 0.38 | 0.05 | 0.867 | Cl 82% |
| 102 | 8.18 to 8.38 | 0.36 | 0.04 | 0.865 | Cl 81% |
| 103 | 8.22 to 8.41 | 0.34 | 0.05 | 0.864 | Cl 85% |
| 104 | 8.28 to 8.43 | 0.33 | 0.04 | 0.863 | Cl 89% |
| 105 | 8.33 to 8.46 | 0.32 | 0.03 | 0.862 | Cl 91% |
| 106 | 8.41 to 8.50 | 0.32 | 0.04 | 0.861 | Cl 93% |
| 107 | 8.45 to 8.53 | 0.31 | 0.03 | 0.860 | Cl 93% |
| 108 | 8.47 to 8.56 | 0.31 | 0.02 | 0.859 | Cl 93% |
| 109 | 8.50 to 8.57 | 0.32 | 0.02 | 0.858 | Cl 95% |
| 110 | 8.51 to 8.59 | 0.32 | 0.02 | 0.858 | Cl 96% |
| 111 | 8.53 to 8.61 | 0.32 | 0.02 | 0.857 | Cl 95% |
| 112 | 8.55 to 8.71 | 0.34 | 0.04 | 0.856 | Cl 87% |
| 113 | 8.57 to 8.82 | 0.33 | 0.04 | 0.854 | Cl 80% |
| 114 | 8.62 to 8.84 | 0.33 | 0.04 | 0.852 | Cl 79% |
| 115 | 8.69 to 8.88 | 0.33 | 0.02 | 0.851 | Cl 78% |
| 116 | 8.73 to 8.91 | 0.33 | 0.02 | 0.849 | Cl 77% |
| 117 | 8.76 to 8.93 | 0.35 | 0.03 | 0.848 | Cl 77% |
| 118 | 8.80 to 8.95 | 0.35 | 0.03 | 0.847 | Cl 77% |
| 119 | 8.91 to 9.03 | 0.36 | 0.02 | 0.845 | Cl 76% |
| 120 | 8.94 to 9.05 | 0.37 | 0.02 | 0.844 | Cl 75% |
| 121 | 8.98 to 9.21 | 0.40 | 0.04 | 0.843 | Cl 72% |
| 122 | 9.01 to 9.43 | 0.43 | 0.05 | 0.840 | Cl 69% |
| 123 | 10.78 to 10.84 | −0.13 | 0.02 | 0.784 | Cl 77% |
| 124 | 10.94 to 11.14 | −0.08 | 0.04 | 0.777 | Cl 76% |
| 125 | 11.23 to 11.29 | 0.08 | 0.02 | 0.768 | Cl 80% |
| 126 | 11.33 to 11.43 | 0.14 | 0.01 | 0.764 | Cl 78% |

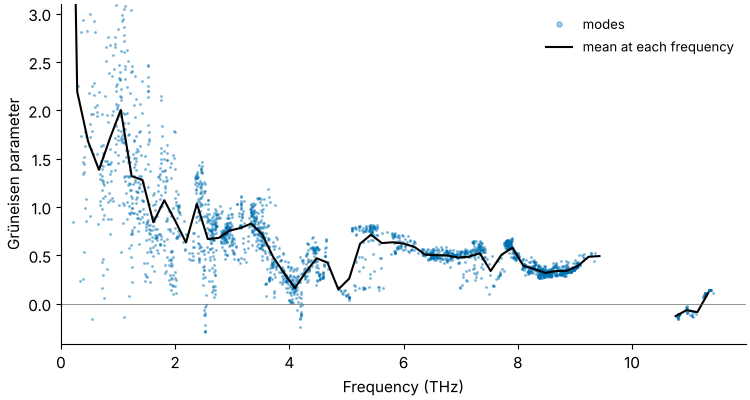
The volume Grüneisen parameters of 2,500 modes of S3 picked at random from the mesh, of which 13 lie outside the plot. A positive one softens as the crystal swells. Modes with a negative one hold 2.4% of the heat capacity at 300 K.

#### Expansion to first order

Warming at a fixed cell builds up a thermal pressure, positive in compression, whose slope with temperature is Σ c·γᵢ/V over the modes, where c is a mode's heat capacity. Letting the cell yield turns that into α = S·Σ c·γ/V. At 300 K, Cv = 2.8017 k per atom and V = 29.410 Å³ per atom, so Cv/V = 1.3153 MPa/K.

| Direction | γ, weighted by heat capacity | Thermal pressure's slope (MPa/K) | α (10⁻⁶/K) |
| --- | --- | --- | --- |
| xx | 0.719 | 0.946 | 18.34 |
| yy | 0.611 | 0.804 | 12.80 |
| zz | 0.729 | 0.959 | 52.69 |
| yz | 0.036 | 0.048 | 7.76 |
| xz | 0.046 | 0.061 | 2.93 |
| xy | 0.009 | 0.011 | 1.37 |

The first three add up to a volume coefficient of 83.8×10⁻⁶/K, and the shears are engineering strains. The tensor's principal values are 12.4, 18.3, 53.1×10⁻⁶/K. Zero-point motion alone swells the static cell by 0.66% in volume. The heat capacity at constant pressure adds T·V·α·C·α, which is 0.0503 k per atom at 300 K.

| T (K) | γ = αBV/Cv | α along a (10⁻⁶/K) | along b | along c | α volume | Volume over the static one (%) | Cp (J/(K mol of atoms)) |
| --- | --- | --- | --- | --- | --- | --- | --- |
| 30 | 1.443 | 5.88 | −0.29 | 29.09 | 35.89 | 0.707 | 4.782 |
| 40 | 1.251 | 7.61 | 1.14 | 34.52 | 44.42 | 0.748 | 6.834 |
| 50 | 1.124 | 9.02 | 2.56 | 38.24 | 50.90 | 0.795 | 8.716 |
| 75 | 0.939 | 11.80 | 5.58 | 43.70 | 62.05 | 0.938 | 12.742 |
| 100 | 0.842 | 13.82 | 7.79 | 46.59 | 69.14 | 1.102 | 15.851 |
| 125 | 0.787 | 15.22 | 9.34 | 48.32 | 73.81 | 1.281 | 18.127 |
| 150 | 0.754 | 16.19 | 10.41 | 49.42 | 76.96 | 1.470 | 19.763 |
| 200 | 0.718 | 17.35 | 11.70 | 50.69 | 80.69 | 1.865 | 21.820 |
| 250 | 0.701 | 17.97 | 12.39 | 51.35 | 82.67 | 2.274 | 22.988 |
| 300 | 0.691 | 18.34 | 12.80 | 51.73 | 83.83 | 2.691 | 23.713 |
| 350 | 0.685 | 18.57 | 13.05 | 51.97 | 84.55 | 3.112 | 24.202 |
| 400 | 0.681 | 18.72 | 13.22 | 52.13 | 85.04 | 3.536 | 24.555 |
| 450 | 0.678 | 18.83 | 13.34 | 52.24 | 85.38 | 3.962 | 24.825 |
| 500 | 0.676 | 18.91 | 13.43 | 52.32 | 85.62 | 4.389 | 25.042 |
| 600 | 0.673 | 19.01 | 13.55 | 52.43 | 85.95 | 5.247 | 25.380 |

Under 30 K the mesh is too coarse for the few modes that count. By 700 K the strain from warming has passed 1.7% in the mean or 3% in one direction, and a theory of first order gives no value.

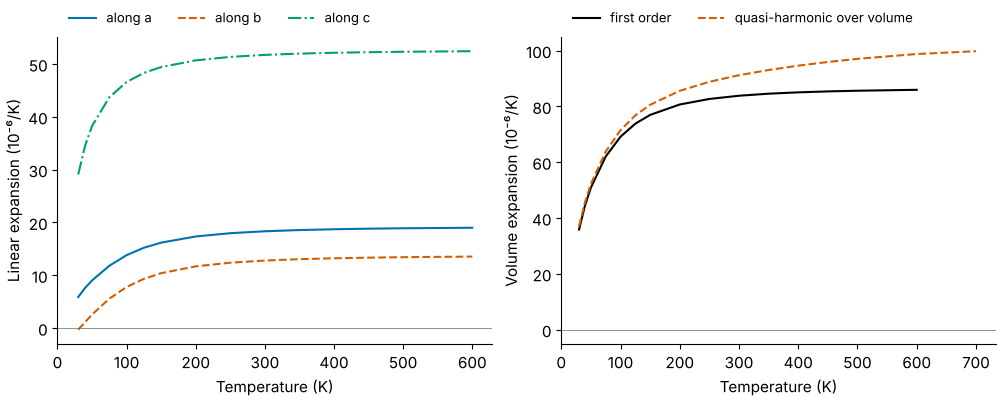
The coefficients of thermal expansion of S3, along the conventional cell's axes to first order (left) and of its volume (right). The first-order curves end before the strain from warming passes 1.7% in the mean or 3% in one direction. The quasi-harmonic curve ends where its least free energy leaves the volumes in the fit, or at 1,000 K.

#### The quasi-harmonic approximation over volume

At each of these volumes the cell's shape and the atoms were relaxed in the static potential, and the phonons were calculated again. Energies are in meV per atom, the static one being measured from the static minimum.

| Change (%) | Volume (Å³/atom) | Static energy | Static pressure (GPa) | Lowest mode (THz) | Mean (THz) | Phonons' free energy at 0 K | 300 K | 600 K | 900 K | In the fit |
| --- | --- | --- | --- | --- | --- | --- | --- | --- | --- | --- |
| −3.5 | 28.381 | 1.37 | 0.449 | 0.14i | 5.090 | 31.58 | −29.87 | −171.41 | −352.61 | yes |
| −2.0 | 28.822 | 0.42 | 0.239 | 0.15i | 5.052 | 31.34 | −30.72 | −173.07 | −355.08 | yes |
| −1.0 | 29.116 | 0.10 | 0.114 | 0.15i | 5.028 | 31.19 | −31.28 | −174.15 | −356.69 | yes |
| 0.0 | 29.410 | 0.00 | 0.000 | 0.15i | 5.006 | 31.06 | −31.82 | −175.20 | −358.26 | yes |
| 1.0 | 29.704 | 0.10 | −0.103 | 0.16i | 4.986 | 30.93 | −32.33 | −176.20 | −359.74 | yes |
| 2.0 | 29.998 | 0.37 | −0.196 | 0.16i | 4.967 | 30.81 | −32.87 | −177.24 | −361.31 | yes |
| 3.5 | 30.440 | 1.08 | −0.314 | 0.17i | 4.941 | 30.65 | −33.58 | −178.63 | −363.36 | yes |
| 5.0 | 30.881 | 2.08 | −0.413 | 0.23i | 4.919 | 30.52 | −34.23 | −179.87 | −365.20 | yes |
| 7.0 | 31.469 | 3.79 | −0.513 | 0.28i | 4.895 | 30.36 | −35.13 | −181.64 | −367.83 | yes |
| 9.5 | 32.204 | 6.34 | −0.589 | 0.33i | 4.872 | 30.22 | −36.10 | −183.50 | −370.56 | no |

Modes that are imaginary or under 0.1 THz are left out of the sums, and take their entropy with them. So the fit uses the longest run of volumes round the static one in which a real lowest mode keeps a third of its frequency, the share that is left out changes by under 0.05%, the cell relaxed, and the results lie on smooth curves.

The static energy is fitted by a third-order Birch–Murnaghan curve, which gives the calculated pressures within 0.01 GPa, and the phonons' free energy by a parabola, which misses it at 300 K by at most 0.031 meV per atom. Their sum F is least at the equilibrium volume. There B = V·∂²F/∂V², α = (∂s/∂V)/B with s the entropy, and Cp = Cv + T·V·B·α².

| T (K) | Volume (Å³/atom) | B (GPa) | α volume (10⁻⁶/K) | The same to first order | Cp (J/(K mol of atoms)) |
| --- | --- | --- | --- | --- | --- |
| 0 | 29.5999 | 10.6 | 0.0 | 0.0 | 0.000 |
| 50 | 29.6424 | 10.4 | 52.2 | 50.9 | 8.755 |
| 75 | 29.6856 | 10.3 | 63.8 | 62.1 | 12.783 |
| 100 | 29.7358 | 10.1 | 71.5 | 69.1 | 15.891 |
| 125 | 29.7914 | 10.0 | 76.8 | 73.8 | 18.166 |
| 150 | 29.8501 | 9.8 | 80.6 | 77.0 | 19.798 |
| 200 | 29.9744 | 9.5 | 85.6 | 80.7 | 21.847 |
| 250 | 30.1056 | 9.3 | 88.8 | 82.7 | 23.007 |
| 300 | 30.2415 | 9.0 | 91.2 | 83.8 | 23.725 |
| 350 | 30.3812 | 8.7 | 93.0 | 84.6 | 24.206 |
| 400 | 30.5240 | 8.4 | 94.6 | 85.0 | 24.552 |
| 450 | 30.6699 | 8.2 | 95.9 | 85.4 | 24.813 |
| 500 | 30.8182 | 7.9 | 97.0 | 85.6 | 25.019 |
| 600 | 31.1216 | 7.5 | 98.8 | 85.9 | 25.327 |
| 700 | 31.4327 | 7.1 | 99.8 | none | 25.548 |

By 800 K the least free energy has left the volumes in the fit, and no value is given.

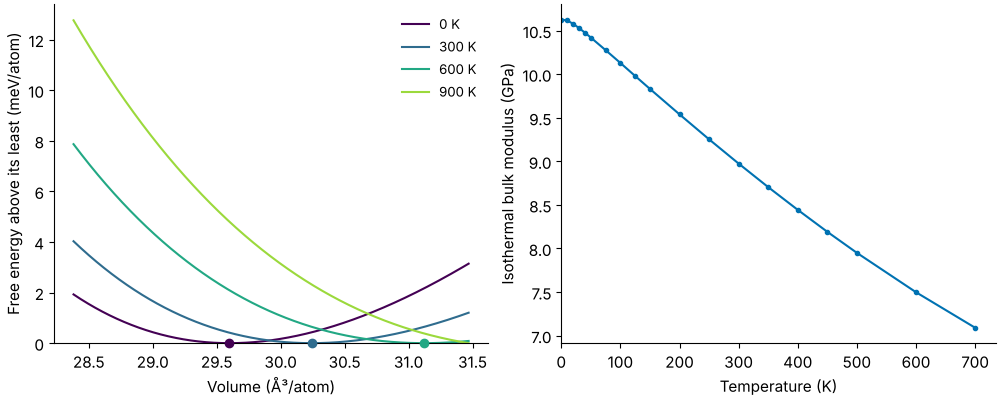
The fitted quasi-harmonic free energy of S3 against volume, each curve measured from its own lowest value, with a dot on each minimum that lies inside the range (left). The bulk modulus is the curvature at the minimum (right).

#### Error bars

The first-order calculation was repeated with a supercell of 588 atoms, a mesh of 10×6×4 and strains of ±1.0%. Its lowest mode is 0.33i THz. At 300 K the two runs give the following.

| Run | α along a (10⁻⁶/K) | along b | along c | α volume | γ = αBV/Cv | Static B (GPa) | Cp (J/(K mol of atoms)) | Entropy (J/(K mol of atoms)) |
| --- | --- | --- | --- | --- | --- | --- | --- | --- |
| Main | 18.34 | 12.80 | 51.73 | 83.83 | 0.69 | 10.84 | 23.71 | 36.90 |
| Repeated | 18.05 | 12.88 | 53.76 | 85.89 | 0.71 | 10.86 | 23.72 | 36.85 |

The fit over volume was repeated without an outer volume.

| Fit | B (GPa) | α volume (10⁻⁶/K) |
| --- | --- | --- |
| All volumes | 8.97 | 91.18 |
| Without the smallest | 9.00 | 91.01 |
| Without the largest | 9.17 | 88.21 |

| Value | Source | Arithmetic | Change |
| --- | --- | --- | --- |
| Volume expansion, first order (10⁻⁶/K) | supercell, mesh and strain | 85.89 − 83.83 | 2.06 |
| Volume expansion, first order (10⁻⁶/K) | the two theories | 91.18 − 83.83 | 7.35 |
| Volume expansion, quasi-harmonic over volume (10⁻⁶/K) | the two theories | 83.83 − 91.18 | −7.35 |
| Volume expansion, quasi-harmonic over volume (10⁻⁶/K) | the fit's range | 88.21 − 91.18 | −2.97 |
| Grüneisen parameter, αBV/Cv | supercell, mesh and strain | 0.71 − 0.69 | 0.02 |
| Grüneisen parameter, αBV/Cv | the two theories | 7.35 × 0.0082, which is BV/Cv in 10⁶ K | 0.06 |
| Cp (J/(K mol of atoms)) | supercell, mesh and strain | 23.72 − 23.71 | 0.01 |
| Cp (J/(K mol of atoms)) | the expansion's bar | 2 × 7.63/83.83 × 0.42, which is Cp − Cv | 0.08 |
| Vibrational entropy (J/(K mol of atoms)) | supercell, mesh and strain | 36.85 − 36.90 | −0.05 |
| Static bulk modulus (GPa) | supercell, mesh and strain | 10.86 − 10.84 | 0.02 |
| Bulk modulus, quasi-harmonic over volume (GPa) | the fit's range | 9.17 − 8.97 | 0.20 |

A value's bar is the root of the sum of the squares of its changes, and at least one in the last place that is printed.

### The polymorph's values

| At 300 K | Value | Error bar | The bar covers |
| --- | --- | --- | --- |
| Volume expansion, first order (10⁻⁶/K) | 83.8 | ±7.6 | supercell, mesh and strain; the two theories |
| Volume expansion, quasi-harmonic over volume (10⁻⁶/K) | 91.2 | ±7.9 | the two theories; the fit's range |
| Grüneisen parameter, αBV/Cv | 0.69 | ±0.06 | supercell, mesh and strain; the two theories |
| Cp (J/(K mol of atoms)) | 23.71 | ±0.08 | supercell, mesh and strain; the expansion's bar |
| Vibrational entropy (J/(K mol of atoms)) | 36.90 | ±0.05 | supercell, mesh and strain |
| Static bulk modulus (GPa) | 10.8 | ±0.1 | supercell, mesh and strain |
| Bulk modulus, quasi-harmonic over volume (GPa) | 9.0 | ±0.2 | the fit's range |
| Cp (J/(g K)) | 0.431 | ±0.001 | supercell, mesh and strain; the expansion's bar |
| Debye temperature of the hot limit, from the mean square frequency (K) | 358 | not calculated | nothing |

The linear expansion of S3 at 300 K, to first order and in 10⁻⁶/K, is:

| Run | Along a | Along b | Along c | Least principal value | Middle | Greatest |
| --- | --- | --- | --- | --- | --- | --- |
| Main | 18.3 | 12.8 | 51.7 | 12.4 | 18.3 | 53.1 |
| Repeated with other settings | 18.1 | 12.9 | 53.8 | 12.7 | 17.9 | 55.3 |

As a test, six supercells were drawn from the harmonic phonons' own distribution of displacements, with zero-point motion. This is the rms force that the harmonic constants miss in them, as a share of the whole, at the first of 100, 300 and 600 K where it passes 40%. The test's supercell is smaller than the phonons', and has harmonic constants of its own. A large share need not shift an element's mean frequency much.

| T (K) | All atoms of S3 | Cl | In | Te |
| --- | --- | --- | --- | --- |
| 300 | 32% | 31% | 30% | 41% |
| 600 | 46% | 48% | 39% | 53% |

No bar covers anharmonicity beyond the quasi-harmonic level or the functional's error. With the force constants interpolated between the supercell's own wave vectors, S3 has imaginary modes down to 0.18i THz, which are left out of any sum that meets them. At q = (0, 0, 1/2) in the conventional cell's reciprocal axes, interpolation gives 0.18i THz, and a supercell that holds that wave vector gives 0.23 THz. So that mode is an artefact of the interpolation. In S3 46% of the rms force at 600 K isn't harmonic, so its values at that temperature and above are rough. For Te in S3 41% of the rms force isn't harmonic at 300 K, so that element's motion is rough from there. No separate long-range electric term is added to the phonons, so the splitting of longitudinal from transverse optical modes is missing at Γ and rough near it. Values above room temperature assume that the phase survives.

## Thermal conductivity of the lattice of polymorph S3

The phonons here are calculated in the learned interatomic potential that was used for the structure search.

Phonons carry heat in two ways. Each mode travels as a particle until it is scattered, which gives κ = Σ c·v·v·τ/V from its heat capacity c, group velocity v and lifetime τ. Where branches lie closer together than their widths, heat also passes between them like a wave. That second part, the coherence, comes from the terms of the Green–Kubo formula that join two different branches at one wave vector, each weighted by a Lorentzian of their difference in frequency with the sum of their widths. It is negligible in simple crystals, but its share grows with temperature, and it can dominate in large or soft cells. Both need the modes' widths, and so the cubic part of the energy.

### Polymorph S3

The structure (42 atoms in the primitive cell) is at rest in the potential, and its harmonic constants come from a supercell of 1428 atoms.

#### How anharmonic it is

Six supercells were drawn at each temperature from the harmonic phonons' own distribution of displacements, with zero-point motion and without modes under 0.3 THz. The measure is the rms of the force that the harmonic constants miss, over the rms of the whole force. The test's supercell is smaller than the phonons', and has harmonic constants of its own. Perturbation theory is taken here to be rough where that passes 0.4.

| T (K) | All atoms | Cl | In | Te |
| --- | --- | --- | --- | --- |
| 100 | 0.206 | 0.202 | 0.202 | 0.236 |
| 300 | 0.324 | 0.314 | 0.302 | 0.409 |
| 600 | 0.460 | 0.476 | 0.391 | 0.529 |

#### Third-order force constants

Each atom of the primitive cell was moved by ±0.03 Å along each axis, together with each atom within 6.67 Å of it, in a supercell of 168 atoms. That took 72,144 supercells. From the force F on a third atom, Φ = −[F(+,+) − F(+,−) − F(−,+) + F(−,−)]/(4h²), where h is the step. The constants were kept for the 49,038 ordered sets of three atoms, the first in the primitive cell, that all lie within that range of one another. They should not depend on the order of the three, and averaging over the orders changed them by 0.74%. They should also sum to zero over any one atom, since moving the whole crystal costs nothing. The cut-off breaks that rule slightly, and restoring it changed them by 0.73%.

#### Widths

A mode decays into two others, or merges with one, at a rate given by the golden rule, and its width is that rate over 2π. The sum runs over a mesh of 120 wave vectors, of which 61 are distinct, with tetrahedra for the conservation of energy. Natural isotopes add a width that doesn't depend on temperature. Widths here are full widths in THz, and a lifetime is τ = 1/(2π × width). These are the optical modes at Γ. The rule fails for a mode that is wider than its frequency, and overstates the isotopes' width in a flat branch. No separate long-range electric term is added to the phonons, so the splitting of longitudinal from transverse optical modes is missing at Γ and rough near it.

| Mode | THz | Width at 100 K | 300 K | 600 K | From isotopes | Lifetime at 300 K (ps) |
| --- | --- | --- | --- | --- | --- | --- |
| 4 | 0.49 | 0.0245 | 0.0766 | 0.1540 | 0.0000 | 2.08 |
| 5 | 0.51 | 0.0102 | 0.0315 | 0.0632 | 0.0000 | 5.05 |
| 6 | 0.53 | 0.0138 | 0.0431 | 0.0867 | 0.0000 | 3.69 |
| 7 | 0.55 | 0.0193 | 0.0595 | 0.1195 | 0.0000 | 2.67 |
| 8 | 0.66 | 0.0925 | 0.2938 | 0.5915 | 0.0001 | 0.542 |
| 9 | 0.96 | 0.0145 | 0.0459 | 0.0925 | 0.0001 | 3.46 |
| 10 | 0.97 | 0.0433 | 0.1327 | 0.2661 | 0.0003 | 1.20 |
| 11 | 1.02 | 0.0409 | 0.1301 | 0.2621 | 0.0001 | 1.22 |
| 12 | 1.04 | 0.1099 | 0.3504 | 0.7057 | 0.0002 | 0.454 |
| 13 | 1.15 | 0.0208 | 0.0649 | 0.1304 | 0.0001 | 2.45 |
| 14 | 1.19 | 0.0216 | 0.0681 | 0.1371 | 0.0003 | 2.33 |
| 15 | 1.36 | 0.0590 | 0.1831 | 0.3677 | 0.0001 | 0.869 |
| 16 | 1.39 | 0.0200 | 0.0651 | 0.1316 | 0.0001 | 2.44 |
| 17 | 1.51 | 0.0391 | 0.1250 | 0.2518 | 0.0004 | 1.27 |
| 18 | 1.54 | 0.0247 | 0.0812 | 0.1645 | 0.0002 | 1.95 |
| 19 | 1.54 | 0.0251 | 0.0832 | 0.1685 | 0.0003 | 1.91 |
| 20 | 1.74 | 0.1258 | 0.3825 | 0.7661 | 0.0015 | 0.415 |
| 21 | 1.97 | 0.0931 | 0.2934 | 0.5905 | 0.0008 | 0.541 |
| 22 | 2.02 | 0.0255 | 0.0940 | 0.1931 | 0.0003 | 1.69 |
| 23 | 2.03 | 0.0932 | 0.2936 | 0.5909 | 0.0012 | 0.540 |
| 24 | 2.06 | 0.0835 | 0.2634 | 0.5302 | 0.0026 | 0.598 |
| 25 | 2.38 | 0.0534 | 0.1698 | 0.3422 | 0.0028 | 0.922 |
| 26 | 2.41 | 0.0683 | 0.2143 | 0.4309 | 0.0020 | 0.736 |
| 27 | 2.47 | 0.0190 | 0.0686 | 0.1404 | 0.0022 | 2.25 |
| 28 | 2.54 | 0.0222 | 0.0754 | 0.1531 | 0.0015 | 2.07 |
| 29 | 2.54 | 0.0268 | 0.0894 | 0.1812 | 0.0017 | 1.75 |
| 30 | 2.55 | 0.0254 | 0.0858 | 0.1742 | 0.0015 | 1.82 |
| 31 | 2.59 | 0.0337 | 0.1094 | 0.2211 | 0.0011 | 1.44 |
| 32 | 2.60 | 0.0309 | 0.1014 | 0.2051 | 0.0026 | 1.53 |
| 33 | 2.61 | 0.0271 | 0.0913 | 0.1852 | 0.0018 | 1.71 |
| 34 | 2.64 | 0.0416 | 0.1325 | 0.2671 | 0.0080 | 1.13 |
| 35 | 2.69 | 0.0269 | 0.0890 | 0.1802 | 0.0050 | 1.69 |
| 36 | 2.81 | 0.0226 | 0.0750 | 0.1518 | 0.0023 | 2.06 |
| 37 | 2.88 | 0.1212 | 0.3939 | 0.7961 | 0.0033 | 0.401 |
| 38 | 2.92 | 0.0189 | 0.0826 | 0.1729 | 0.0033 | 1.85 |
| 39 | 2.94 | 0.0147 | 0.0496 | 0.1005 | 0.0084 | 2.75 |
| 40 | 2.95 | 0.0246 | 0.0926 | 0.1907 | 0.0042 | 1.64 |
| 41 | 2.97 | 0.0198 | 0.0666 | 0.1353 | 0.0021 | 2.31 |
| 42 | 2.98 | 0.0153 | 0.0499 | 0.1008 | 0.0023 | 3.05 |
| 43 | 3.02 | 0.0200 | 0.0639 | 0.1289 | 0.0016 | 2.43 |
| 44 | 3.13 | 0.1454 | 0.4508 | 0.9056 | 0.0034 | 0.350 |
| 45 | 3.28 | 0.0150 | 0.0517 | 0.1052 | 0.0016 | 2.99 |
| 46 | 3.29 | 0.0175 | 0.0599 | 0.1220 | 0.0021 | 2.56 |
| 47 | 3.34 | 0.0141 | 0.0495 | 0.1010 | 0.0049 | 2.93 |
| 48 | 3.35 | 0.0240 | 0.0817 | 0.1660 | 0.0056 | 1.82 |
| 49 | 3.51 | 0.0249 | 0.1014 | 0.2105 | 0.0034 | 1.52 |
| 50 | 3.54 | 0.0262 | 0.1010 | 0.2083 | 0.0058 | 1.49 |
| 51 | 3.58 | 0.0276 | 0.1013 | 0.2077 | 0.0039 | 1.51 |
| 52 | 3.58 | 0.0255 | 0.0945 | 0.1941 | 0.0019 | 1.65 |
| 53 | 3.64 | 0.0295 | 0.0964 | 0.1948 | 0.0038 | 1.59 |
| 54 | 3.72 | 0.0326 | 0.1083 | 0.2194 | 0.0031 | 1.43 |
| 55 | 3.73 | 0.1013 | 0.3093 | 0.6201 | 0.0058 | 0.505 |
| 56 | 3.91 | 0.0864 | 0.2723 | 0.5487 | 0.0062 | 0.571 |
| 57 | 4.02 | 0.0178 | 0.0605 | 0.1228 | 0.0006 | 2.61 |
| 58 | 4.02 | 0.0203 | 0.0677 | 0.1371 | 0.0007 | 2.33 |
| 59 | 4.03 | 0.0184 | 0.0623 | 0.1264 | 0.0007 | 2.53 |
| 60 | 4.03 | 0.0209 | 0.0697 | 0.1411 | 0.0007 | 2.26 |
| 61 | 4.14 | 0.0622 | 0.2020 | 0.4082 | 0.0028 | 0.777 |
| 62 | 4.20 | 0.0970 | 0.3094 | 0.6239 | 0.0209 | 0.482 |
| 63 | 4.23 | 0.0293 | 0.1017 | 0.2069 | 0.0009 | 1.55 |
| 64 | 4.25 | 0.0481 | 0.1456 | 0.2918 | 0.0066 | 1.05 |
| 65 | 4.39 | 0.0315 | 0.1091 | 0.2221 | 0.0087 | 1.35 |
| 66 | 4.41 | 0.0380 | 0.1320 | 0.2687 | 0.0078 | 1.14 |
| 67 | 4.47 | 0.1908 | 0.5734 | 1.1484 | 0.0050 | 0.275 |
| 68 | 4.56 | 0.0372 | 0.1073 | 0.2139 | 0.0034 | 1.44 |
| 69 | 4.65 | 0.0992 | 0.2968 | 0.5940 | 0.0232 | 0.497 |
| 70 | 5.43 | 0.0694 | 0.2437 | 0.4974 | 0.0178 | 0.609 |
| 71 | 5.44 | 0.0791 | 0.2717 | 0.5533 | 0.0165 | 0.552 |
| 72 | 5.47 | 0.0787 | 0.2768 | 0.5652 | 0.0123 | 0.550 |
| 73 | 5.50 | 0.0930 | 0.2973 | 0.6004 | 0.0103 | 0.517 |
| 74 | 5.54 | 0.1023 | 0.3250 | 0.6559 | 0.0102 | 0.475 |
| 75 | 5.56 | 0.0939 | 0.3209 | 0.6530 | 0.0100 | 0.481 |
| 76 | 5.62 | 0.1062 | 0.3374 | 0.6809 | 0.0029 | 0.468 |
| 77 | 5.79 | 0.0823 | 0.2783 | 0.5649 | 0.0029 | 0.566 |
| 78 | 5.81 | 0.0775 | 0.2659 | 0.5407 | 0.0084 | 0.580 |
| 79 | 6.51 | 0.0769 | 0.2546 | 0.5155 | 0.0132 | 0.594 |
| 80 | 6.54 | 0.0764 | 0.2507 | 0.5071 | 0.0160 | 0.597 |
| 81 | 6.59 | 0.0727 | 0.2409 | 0.4879 | 0.0075 | 0.641 |
| 82 | 6.62 | 0.0760 | 0.2450 | 0.4947 | 0.0095 | 0.625 |
| 83 | 6.80 | 0.1436 | 0.4211 | 0.8418 | 0.0087 | 0.370 |
| 84 | 6.91 | 0.0964 | 0.2746 | 0.5471 | 0.0097 | 0.560 |
| 85 | 6.94 | 0.1022 | 0.3028 | 0.6059 | 0.0090 | 0.511 |
| 86 | 7.07 | 0.1414 | 0.4042 | 0.8057 | 0.0156 | 0.379 |
| 87 | 7.09 | 0.1625 | 0.4813 | 0.9632 | 0.0135 | 0.322 |
| 88 | 7.19 | 0.0464 | 0.1417 | 0.2844 | 0.0062 | 1.08 |
| 89 | 7.21 | 0.0506 | 0.1547 | 0.3104 | 0.0099 | 0.967 |
| 90 | 7.27 | 0.0503 | 0.1579 | 0.3179 | 0.0068 | 0.966 |
| 91 | 7.29 | 0.0533 | 0.1609 | 0.3224 | 0.0079 | 0.943 |
| 92 | 7.30 | 0.0826 | 0.2582 | 0.5194 | 0.0131 | 0.587 |
| 93 | 7.35 | 0.0662 | 0.2092 | 0.4214 | 0.0113 | 0.722 |
| 94 | 7.46 | 0.2301 | 0.6651 | 1.3264 | 0.0140 | 0.234 |
| 95 | 7.85 | 0.1046 | 0.2924 | 0.5809 | 0.0499 | 0.465 |
| 96 | 7.86 | 0.1077 | 0.3016 | 0.5992 | 0.0276 | 0.483 |
| 97 | 7.87 | 0.1235 | 0.3357 | 0.6645 | 0.0123 | 0.457 |
| 98 | 7.89 | 0.1265 | 0.3419 | 0.6762 | 0.0097 | 0.453 |
| 99 | 7.98 | 0.0961 | 0.2558 | 0.5051 | 0.0102 | 0.598 |
| 100 | 8.08 | 0.1425 | 0.3881 | 0.7681 | 0.0459 | 0.367 |
| 101 | 8.13 | 0.1310 | 0.3504 | 0.6921 | 0.0220 | 0.427 |
| 102 | 8.19 | 0.1467 | 0.4015 | 0.7951 | 0.0679 | 0.339 |
| 103 | 8.22 | 0.1004 | 0.2644 | 0.5214 | 0.0072 | 0.586 |
| 104 | 8.28 | 0.2211 | 0.6187 | 1.2285 | 0.0273 | 0.246 |
| 105 | 8.35 | 0.1290 | 0.3307 | 0.6497 | 0.0304 | 0.441 |
| 106 | 8.42 | 0.1152 | 0.2927 | 0.5745 | 0.0661 | 0.443 |
| 107 | 8.48 | 0.0857 | 0.2142 | 0.4196 | 0.0515 | 0.599 |
| 108 | 8.51 | 0.0937 | 0.2348 | 0.4600 | 0.0419 | 0.575 |
| 109 | 8.53 | 0.0578 | 0.1461 | 0.2866 | 0.0614 | 0.767 |
| 110 | 8.56 | 0.0567 | 0.1439 | 0.2823 | 0.0776 | 0.719 |
| 111 | 8.58 | 0.0614 | 0.1556 | 0.3053 | 0.0716 | 0.701 |
| 112 | 8.59 | 0.0728 | 0.1841 | 0.3611 | 0.0751 | 0.614 |
| 113 | 8.79 | 0.0941 | 0.2420 | 0.4758 | 0.0243 | 0.598 |
| 114 | 8.83 | 0.1236 | 0.3063 | 0.5992 | 0.0351 | 0.466 |
| 115 | 8.84 | 0.1323 | 0.3247 | 0.6345 | 0.0301 | 0.449 |
| 116 | 8.88 | 0.1225 | 0.3035 | 0.5937 | 0.0352 | 0.470 |
| 117 | 8.92 | 0.1356 | 0.3364 | 0.6581 | 0.0472 | 0.415 |
| 118 | 8.92 | 0.1151 | 0.2824 | 0.5518 | 0.0528 | 0.475 |
| 119 | 8.93 | 0.1214 | 0.2984 | 0.5832 | 0.0526 | 0.453 |
| 120 | 8.94 | 0.1283 | 0.3171 | 0.6202 | 0.0354 | 0.452 |
| 121 | 9.01 | 0.1191 | 0.2939 | 0.5746 | 0.0596 | 0.450 |
| 122 | 9.37 | 0.0744 | 0.1822 | 0.3558 | 0.0002 | 0.873 |
| 123 | 10.80 | 0.0354 | 0.1076 | 0.2158 | 0.3718 | 0.332 |
| 124 | 11.05 | 0.0156 | 0.0385 | 0.0753 | 0.1586 | 0.807 |
| 125 | 11.29 | 0.0374 | 0.0963 | 0.1890 | 0.4131 | 0.312 |
| 126 | 11.34 | 0.0207 | 0.0491 | 0.0954 | 0.0411 | 1.77 |

Over the whole mesh at 300 K, with the branches numbered by frequency and the means weighted by heat capacity:

| Branch | Mean THz | Heat capacity (kJ/(m³ K)) | Mean speed (km/s) | Mean width (THz) | Particle conductivity (mW/(m K)) |
| --- | --- | --- | --- | --- | --- |
| 1 | 0.44 | 10.7 | 0.657 | 0.0747 | 27.4 |
| 2 | 0.58 | 11.1 | 0.790 | 0.0764 | 20.1 |
| 3 | 0.71 | 11.1 | 0.886 | 0.0708 | 9.9 |
| 4 | 0.81 | 11.2 | 0.912 | 0.0740 | 10.4 |
| 5 | 0.88 | 11.2 | 0.810 | 0.0754 | 8.5 |
| 6 | 0.92 | 11.2 | 0.864 | 0.0979 | 14.9 |
| 7 | 0.99 | 11.2 | 0.820 | 0.1076 | 9.5 |
| 8 | 1.04 | 11.2 | 0.688 | 0.1305 | 10.9 |
| 9 | 1.11 | 11.1 | 0.665 | 0.1150 | 6.8 |
| 10 | 1.17 | 11.1 | 0.613 | 0.1154 | 5.3 |
| 11 | 1.21 | 11.1 | 0.662 | 0.1084 | 6.0 |
| 12 | 1.26 | 11.1 | 0.643 | 0.1269 | 4.5 |
| 13 | 1.31 | 11.1 | 0.666 | 0.1376 | 5.1 |
| 14 | 1.37 | 11.1 | 0.664 | 0.1253 | 7.9 |
| 15 | 1.45 | 11.1 | 0.875 | 0.1218 | 15.3 |
| 16 | 1.52 | 11.1 | 0.740 | 0.1216 | 8.3 |
| 17 | 1.58 | 11.1 | 0.381 | 0.1643 | 1.2 |
| 18 | 1.66 | 11.1 | 0.495 | 0.1791 | 1.8 |
| 19 | 1.69 | 11.1 | 0.605 | 0.1222 | 3.4 |
| 20 | 1.78 | 11.1 | 0.323 | 0.3457 | 2.2 |
| 21 | 1.85 | 11.1 | 0.484 | 0.3691 | 5.0 |
| 22 | 1.93 | 11.1 | 0.709 | 0.1996 | 9.7 |
| 23 | 2.01 | 11.1 | 0.865 | 0.1093 | 17.0 |
| 24 | 2.07 | 11.1 | 0.653 | 0.2256 | 13.1 |
| 25 | 2.20 | 11.1 | 0.982 | 0.0982 | 18.7 |
| 26 | 2.24 | 11.1 | 0.872 | 0.1346 | 16.4 |
| 27 | 2.38 | 11.0 | 0.229 | 0.0797 | 0.7 |
| 28 | 2.41 | 11.0 | 0.322 | 0.1126 | 1.6 |
| 29 | 2.44 | 11.0 | 0.266 | 0.1051 | 1.4 |
| 30 | 2.47 | 11.0 | 0.327 | 0.1147 | 1.6 |
| 31 | 2.51 | 11.0 | 0.296 | 0.1680 | 1.4 |
| 32 | 2.58 | 11.0 | 0.314 | 0.1047 | 0.9 |
| 33 | 2.62 | 11.0 | 0.362 | 0.1997 | 2.0 |
| 34 | 2.66 | 11.0 | 0.244 | 0.1497 | 0.4 |
| 35 | 2.69 | 11.0 | 0.227 | 0.1632 | 0.3 |
| 36 | 2.74 | 11.0 | 0.331 | 0.1587 | 0.8 |
| 37 | 2.83 | 11.0 | 0.167 | 0.1920 | 0.1 |
| 38 | 2.87 | 11.0 | 0.168 | 0.1073 | 0.2 |
| 39 | 2.90 | 11.0 | 0.152 | 0.1008 | 0.2 |
| 40 | 2.92 | 11.0 | 0.153 | 0.1113 | 0.2 |
| 41 | 2.95 | 11.0 | 0.208 | 0.1144 | 0.4 |
| 42 | 3.02 | 11.0 | 0.540 | 0.1586 | 4.0 |
| 43 | 3.06 | 11.0 | 0.692 | 0.1031 | 5.6 |
| 44 | 3.17 | 10.9 | 0.469 | 0.3878 | 1.8 |
| 45 | 3.28 | 10.9 | 0.624 | 0.1451 | 4.0 |
| 46 | 3.31 | 10.9 | 0.635 | 0.1199 | 4.2 |
| 47 | 3.40 | 10.9 | 0.455 | 0.0733 | 2.0 |
| 48 | 3.43 | 10.9 | 0.453 | 0.0784 | 1.9 |
| 49 | 3.47 | 10.9 | 0.534 | 0.0847 | 2.6 |
| 50 | 3.51 | 10.9 | 0.535 | 0.0873 | 2.3 |
| 51 | 3.58 | 10.9 | 0.538 | 0.1603 | 2.4 |
| 52 | 3.63 | 10.9 | 0.762 | 0.1005 | 4.8 |
| 53 | 3.67 | 10.9 | 0.749 | 0.1444 | 4.9 |
| 54 | 3.73 | 10.9 | 0.772 | 0.0968 | 4.5 |
| 55 | 3.80 | 10.8 | 0.542 | 0.1625 | 2.6 |
| 56 | 3.90 | 10.8 | 0.524 | 0.1586 | 2.5 |
| 57 | 3.97 | 10.8 | 0.574 | 0.1052 | 2.7 |
| 58 | 4.02 | 10.8 | 0.547 | 0.1042 | 2.2 |
| 59 | 4.04 | 10.8 | 0.429 | 0.1376 | 1.5 |
| 60 | 4.08 | 10.8 | 0.442 | 0.1395 | 1.4 |
| 61 | 4.17 | 10.8 | 0.308 | 0.3615 | 0.7 |
| 62 | 4.23 | 10.8 | 0.333 | 0.2322 | 0.5 |
| 63 | 4.28 | 10.7 | 0.299 | 0.1894 | 0.4 |
| 64 | 4.33 | 10.7 | 0.249 | 0.1619 | 0.3 |
| 65 | 4.41 | 10.7 | 0.233 | 0.1383 | 0.3 |
| 66 | 4.44 | 10.7 | 0.210 | 0.1507 | 0.2 |
| 67 | 4.50 | 10.7 | 0.126 | 0.2148 | 0.1 |
| 68 | 4.60 | 10.7 | 0.087 | 0.3314 | 0.0 |
| 69 | 4.86 | 10.6 | 0.576 | 0.6038 | 0.7 |
| 70 | 5.24 | 10.5 | 0.557 | 0.3160 | 0.8 |
| 71 | 5.31 | 10.5 | 0.646 | 0.2989 | 1.0 |
| 72 | 5.38 | 10.5 | 0.543 | 0.3230 | 0.8 |
| 73 | 5.46 | 10.5 | 0.486 | 0.3008 | 0.7 |
| 74 | 5.53 | 10.5 | 0.661 | 0.3287 | 1.0 |
| 75 | 5.85 | 10.4 | 1.208 | 0.3125 | 3.0 |
| 76 | 5.91 | 10.4 | 1.215 | 0.3226 | 2.9 |
| 77 | 6.16 | 10.3 | 1.326 | 0.3130 | 3.8 |
| 78 | 6.21 | 10.3 | 1.432 | 0.3135 | 4.5 |
| 79 | 6.54 | 10.2 | 0.705 | 0.3071 | 1.1 |
| 80 | 6.59 | 10.2 | 0.713 | 0.3025 | 1.1 |
| 81 | 6.66 | 10.2 | 0.706 | 0.3113 | 1.0 |
| 82 | 6.71 | 10.2 | 0.793 | 0.3132 | 1.3 |
| 83 | 6.85 | 10.1 | 0.512 | 0.2882 | 0.6 |
| 84 | 6.90 | 10.1 | 0.553 | 0.2845 | 0.7 |
| 85 | 6.99 | 10.1 | 0.541 | 0.3028 | 0.7 |
| 86 | 7.05 | 10.1 | 0.555 | 0.3276 | 0.7 |
| 87 | 7.12 | 10.0 | 0.351 | 0.4702 | 0.2 |
| 88 | 7.23 | 10.0 | 0.306 | 0.2438 | 0.3 |
| 89 | 7.27 | 10.0 | 0.333 | 0.2736 | 0.3 |
| 90 | 7.33 | 10.0 | 0.277 | 0.2568 | 0.2 |
| 91 | 7.39 | 10.0 | 0.304 | 0.3640 | 0.2 |
| 92 | 7.57 | 9.9 | 0.465 | 0.6028 | 0.3 |
| 93 | 7.73 | 9.9 | 0.555 | 0.2955 | 1.2 |
| 94 | 7.80 | 9.8 | 0.263 | 0.3195 | 0.4 |
| 95 | 7.83 | 9.8 | 0.164 | 0.3181 | 0.1 |
| 96 | 7.85 | 9.8 | 0.157 | 0.3211 | 0.1 |
| 97 | 7.89 | 9.8 | 0.232 | 0.3067 | 0.2 |
| 98 | 7.95 | 9.8 | 0.383 | 0.2696 | 0.6 |
| 99 | 8.05 | 9.8 | 0.389 | 0.4950 | 0.5 |
| 100 | 8.14 | 9.7 | 0.359 | 0.5954 | 0.2 |
| 101 | 8.22 | 9.7 | 0.507 | 0.4093 | 0.5 |
| 102 | 8.29 | 9.7 | 0.448 | 0.3252 | 0.4 |
| 103 | 8.34 | 9.7 | 0.383 | 0.3157 | 0.3 |
| 104 | 8.38 | 9.6 | 0.307 | 0.3002 | 0.2 |
| 105 | 8.41 | 9.6 | 0.240 | 0.2881 | 0.2 |
| 106 | 8.45 | 9.6 | 0.196 | 0.2779 | 0.1 |
| 107 | 8.48 | 9.6 | 0.183 | 0.2739 | 0.1 |
| 108 | 8.51 | 9.6 | 0.188 | 0.2618 | 0.1 |
| 109 | 8.53 | 9.6 | 0.125 | 0.2572 | 0.1 |
| 110 | 8.55 | 9.6 | 0.129 | 0.2600 | 0.1 |
| 111 | 8.56 | 9.6 | 0.128 | 0.2581 | 0.0 |
| 112 | 8.60 | 9.6 | 0.302 | 0.3021 | 0.3 |
| 113 | 8.69 | 9.5 | 0.383 | 0.3566 | 0.3 |
| 114 | 8.73 | 9.5 | 0.317 | 0.3806 | 0.2 |
| 115 | 8.78 | 9.5 | 0.264 | 0.3825 | 0.1 |
| 116 | 8.82 | 9.5 | 0.282 | 0.3945 | 0.1 |
| 117 | 8.87 | 9.5 | 0.265 | 0.4041 | 0.1 |
| 118 | 8.90 | 9.5 | 0.303 | 0.4182 | 0.1 |
| 119 | 8.96 | 9.4 | 0.250 | 0.3781 | 0.2 |
| 120 | 8.99 | 9.4 | 0.209 | 0.3716 | 0.1 |
| 121 | 9.03 | 9.4 | 0.411 | 0.3587 | 0.7 |
| 122 | 9.12 | 9.4 | 0.628 | 0.3384 | 1.0 |
| 123 | 10.81 | 8.8 | 0.088 | 0.7567 | 0.0 |
| 124 | 11.01 | 8.7 | 0.279 | 0.2222 | 0.3 |
| 125 | 11.26 | 8.6 | 0.084 | 0.6002 | 0.0 |
| 126 | 11.37 | 8.5 | 0.138 | 0.6150 | 0.0 |

The heat capacity comes to 1.31 MJ/(m³ K), and the last column to 0.369 W/(m K). The mean mode moves at 0.48 km/s and has a width of 0.23 THz, against a mean spacing between branches of 11.43/126 = 0.091 THz. Weighted by the particle conductivity, the median speed is 1.43 km/s, the median lifetime 3.1 ps and the median mean free path 4.2 nm.

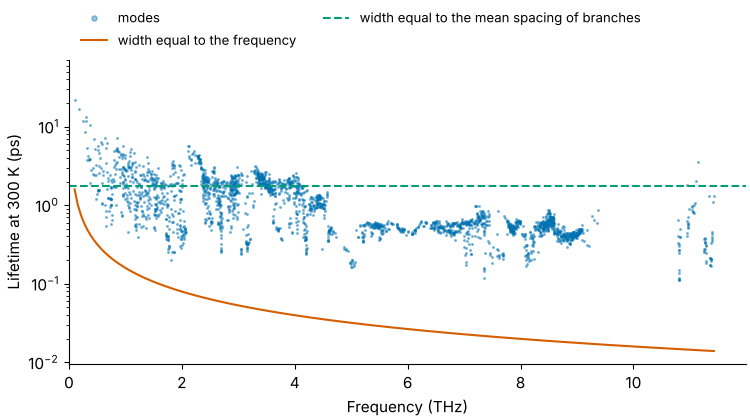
The lifetimes at 300 K of 2,500 modes of S3, picked at random from the mesh's distinct wave vectors. Modes below the dashed line overlap their neighbours, as do some above it where branches crowd. Below the solid line a mode would hardly oscillate, and none of those drawn lies there.

#### The conductivity

Conductivities are in W/(m K). x, y and z are the Cartesian axes in which the conventional cell's unit vectors are a = (1.000, 0.000, 0.000), b = (−0.002, 1.000, 0.000), c = (−0.130, −0.001, 0.992).

| T (K) | xx | yy | zz | yz | xz | xy | Mean as particles | Mean between branches | Mean in total | Width ÷ frequency, capped at 100%, mean by heat capacity |
| --- | --- | --- | --- | --- | --- | --- | --- | --- | --- | --- |
| 50 | 3.200 | 2.346 | 0.386 | 0.032 | 0.154 | 0.038 | 1.883 | 0.094 | 1.977 | 1.1% |
| 100 | 1.949 | 1.529 | 0.242 | 0.014 | 0.073 | 0.021 | 1.063 | 0.177 | 1.240 | 2.0% |
| 150 | 1.446 | 1.158 | 0.211 | 0.008 | 0.049 | 0.014 | 0.725 | 0.213 | 0.938 | 2.9% |
| 200 | 1.180 | 0.957 | 0.199 | 0.005 | 0.038 | 0.011 | 0.548 | 0.230 | 0.779 | 3.8% |
| 300 | 0.905 | 0.747 | 0.191 | 0.002 | 0.028 | 0.007 | 0.369 | 0.245 | 0.614 | 5.6% |
| 400 | 0.765 | 0.638 | 0.190 | 0.001 | 0.024 | 0.006 | 0.278 | 0.253 | 0.531 | 7.4% |
| 500 | 0.680 | 0.572 | 0.193 | 0.000 | 0.021 | 0.005 | 0.223 | 0.259 | 0.482 | 9.2% |
| 600 | 0.624 | 0.529 | 0.197 | −0.001 | 0.020 | 0.005 | 0.186 | 0.264 | 0.450 | 11.0% |
| 750 | 0.570 | 0.486 | 0.204 | −0.002 | 0.019 | 0.004 | 0.149 | 0.271 | 0.420 | 13.7% |
| 900 | 0.534 | 0.459 | 0.213 | −0.002 | 0.019 | 0.004 | 0.124 | 0.278 | 0.402 | 16.4% |

At 300 K the principal values are 0.189, 0.746 and 0.907, and the terms between branches give 40% of the mean. From 300 to 600 K the mean goes as T to the power −0.45, where particles with a classical heat capacity would give −1. The value at 50 K hangs on few modes, and is the least sure.

With the heat capacity C, the mean conductivity gives the diffusivity κ/C, which sets how fast a change of temperature spreads, and the effusivity √(κC), which sets how much heat a surface takes up.

| T (K) | κ (W/(m K)) | C (MJ/(m³ K)) | Diffusivity (mm²/s) | Effusivity (W √s/(m² K)) |
| --- | --- | --- | --- | --- |
| 100 | 1.24 | 0.889 | 1.39 | 1050 |
| 300 | 0.614 | 1.31 | 0.467 | 900 |
| 600 | 0.450 | 1.38 | 0.325 | 790 |

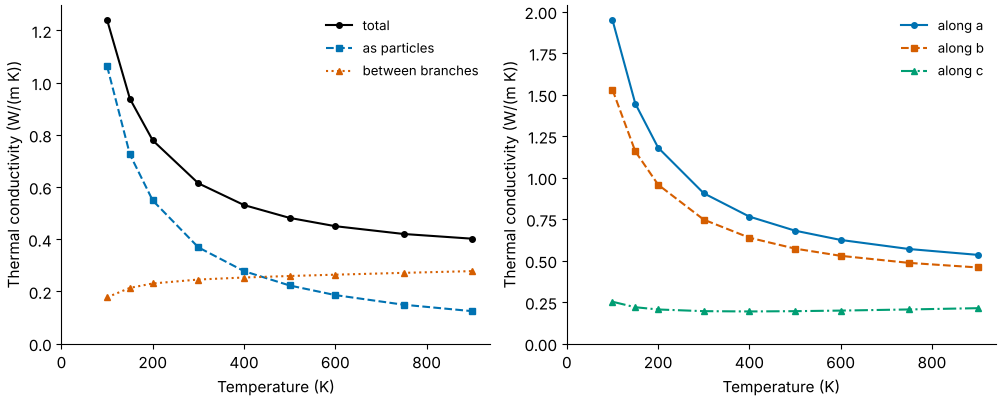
The lattice's thermal conductivity of S3, from the first run (on a mesh, with Lorentzian lines), as the mean over directions with its two parts (left), and in total along the conventional cell's axes (right).

#### Which phonons carry it

| Frequency (THz) | Particle conductivity at 300 K (mW/(m K)) |
| --- | --- |
| 0.00 to 0.57 | 51.0 |
| 0.57 to 1.14 | 71.0 |
| 1.14 to 1.71 | 52.9 |
| 1.71 to 2.29 | 63.8 |
| 2.29 to 2.86 | 32.2 |
| 2.86 to 3.43 | 24.5 |
| 3.43 to 4.00 | 30.3 |
| 4.00 to 4.57 | 6.5 |
| 4.57 to 5.14 | 0.7 |
| 5.14 to 5.71 | 5.2 |
| 5.71 to 6.28 | 10.9 |
| 6.28 to 6.86 | 7.5 |
| 6.86 to 7.43 | 3.3 |
| 7.43 to 8.00 | 2.9 |
| 8.00 to 8.57 | 2.6 |
| 8.57 to 9.14 | 2.4 |
| 9.14 to 9.71 | 0.7 |
| 9.71 to 10.28 | 0.0 |
| 10.28 to 10.86 | 0.0 |
| 10.86 to 11.43 | 0.4 |

| Mean free path up to (nm) | Share of the particle conductivity |
| --- | --- |
| 0.12 | 0.3% |
| 0.24 | 1.4% |
| 0.48 | 5.0% |
| 0.96 | 14.0% |
| 1.9 | 28.2% |
| 3.9 | 47.8% |
| 7.7 | 69.1% |
| 15 | 88.0% |
| 31 | 95.5% |
| 62 | 95.5% |

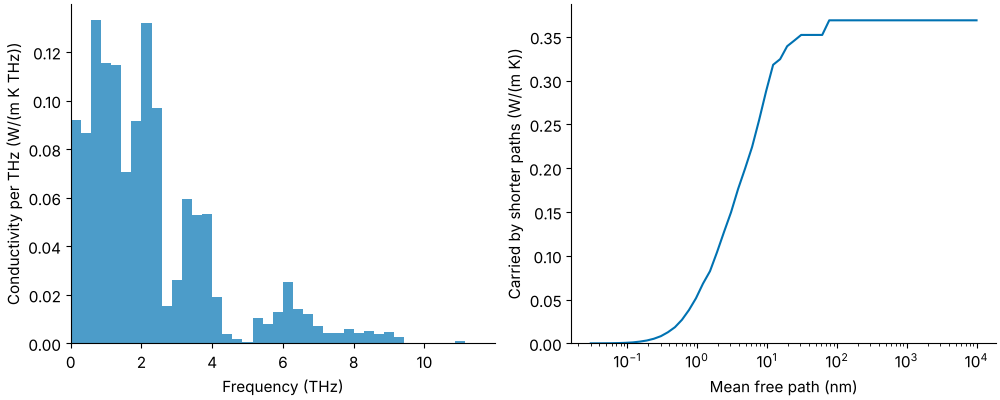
Which phonons of S3 carry the particle part of the conductivity at 300 K, by frequency (left) and accumulated over mean free path (right). Half of it comes from under 1.8 THz, and half from paths shorter than 4.2 nm.

Walls a distance L apart add a rate of about v/L to each mode. This is the mean conductivity with them, taking the terms between branches as unchanged, beside that of an isotopically pure crystal.

| T (K) | Large crystal | L = 10 nm | L = 30 nm | L = 100 nm | L = 1,000 nm | No isotopes |
| --- | --- | --- | --- | --- | --- | --- |
| 100 | 1.24 | 0.625 | 0.850 | 1.05 | 1.21 | 1.28 |
| 300 | 0.614 | 0.493 | 0.552 | 0.589 | 0.611 | 0.620 |
| 600 | 0.450 | 0.410 | 0.431 | 0.443 | 0.449 | 0.452 |

#### Convergence

At 300 K, as means over directions in W/(m K):

| Run | Wave vectors | Range of the constants (Å) | As particles | Between branches | Total |
| --- | --- | --- | --- | --- | --- |
| Main | 120 | 6.67 | 0.369 | 0.245 | 0.614 |
| Coarser mesh | 48 | 6.67 | 0.332 | 0.275 | 0.607 |
| Coarser mesh and shorter range | 48 | 5.44 | 0.267 | 0.270 | 0.537 |

The runs' differences give an error bar on the mean at 300 K. Where the finer mesh gives more, what a mesh misses is taken to go as its spacing.

| Source | Arithmetic | Change (W/(m K)) |
| --- | --- | --- |
| Mesh, carried on to an endless one | (0.614 − 0.607)/(∛(120/48) − 1) | 0.020 |
| Range of the constants | 0.537 − 0.607 | −0.070 |

The root of the sum of their squares is 0.073 W/(m K).

A finite mesh misses the longest sound waves, and relaxation times treat collisions that keep the crystal momentum as if they resisted the flow. Both tend to make the value too low, and leaving out four-phonon scattering and defects makes it too high.

### The polymorph's values

At 300 K the mean is 0.61 ± 0.07 W/(m K). That bar is the mean's alone, and covers the mesh and the range of the third-order constants, but those constants weren't tested against DFT for S3. It doesn't cover the harmonic supercell's size, four-phonon scattering, the shift of frequencies with temperature or defects, which may matter more.

At 300 K S3 conducts 0.905, 0.747 and 0.195 W/(m K) along its conventional axes a, b and c. Half of its particle part comes from mean free paths under 4.2 nm, and grains of 30 nm would bring the mean down to 0.552 W/(m K).

The formula for the coherence counts beating within one layer, chain or molecular unit as flow, even where no force joins that unit to the next. So it can overstate the conductivity across weak bonds, and with it the mean, which the bar doesn't cover. With the force constants interpolated between the supercell's own wave vectors, S3 has imaginary modes down to 0.18i THz, which are left out of any sum that meets them. At q = (0, 0, 1/2) in the conventional cell's reciprocal axes, interpolation gives 0.18i THz, and a supercell that holds that wave vector gives 0.23 THz. So that mode is an artefact of the interpolation. In S3 46% of the rms force at 600 K isn't harmonic, so its values at that temperature and above are rough. For Te in S3 41% of the rms force isn't harmonic at 300 K, so that element's motion is rough from there. No separate long-range electric term is added to the phonons, so the splitting of longitudinal from transverse optical modes is missing at Γ and rough near it. The values are for a perfect crystal, and assume that the phase survives at each temperature.



Further known sources of error: the mesh of k-points or wave vectors.

## Inelastic neutron scattering of polymorph S3

The phonons here are calculated in the learned interatomic potential that was used for the structure search.

A neutron that creates a phonon loses that phonon's energy, so the scattering at each momentum transfer Q maps the spectrum. For one mode of angular frequency ω and eigenvector e, the strength is |Σ b·exp(−Q·U·Q/2)·(Q·e)/√m|²·(n + 1)·ħ/(2ω). Σ runs over the primitive cell's N atoms, b is the natural element's coherent scattering length in pymatgen's table, U the atom's mean square displacement, m its mass and n the mode's occupation. The dynamical matrix is taken at Q with the atoms' positions in its phases, so e already holds the phase factor through which the atoms interfere. S(Q, E) is the sum of the strengths in an energy bin, averaged over the directions of Q, and divided by N and by the bin's width. Modes under 0.1 THz are left out.

### Polymorph S3

The phonons are the learned potential's, from a supercell of 1428 atoms. In each of 40 shells of Q, 0.25 1/Å thick, 100 vectors were drawn at random. The table gives S(Q, E) in thousandths of fm² per meV and atom, averaged over ranges of Q in 1/Å. Empty rows are skipped. Below the optical modes the scattering comes from few of the vectors, and is the least sure. Warming fills the low modes, but its thermal factor also weakens every one-phonon line, so the warm spectrum can lie under the cold one at high energies.

| Energy (meV) | 20 K, Q 0 to 2 | 20 K, Q 2 to 4 | 20 K, Q 4 to 6 | 20 K, Q 6 to 8 | 20 K, Q 8 to 10 | 300 K, Q 2 to 10 |
| --- | --- | --- | --- | --- | --- | --- |
| 0.0 to 1.2 | 4.2 | 122.2 | 159.2 | 488.9 | 347.0 | 907.1 |
| 1.2 to 2.5 | 22.2 | 317.3 | 467.3 | 809.6 | 1290.3 | 1340.9 |
| 2.5 to 3.7 | 18.8 | 253.4 | 469.2 | 777.8 | 1086.2 | 1124.4 |
| 3.7 to 4.9 | 25.5 | 260.5 | 565.1 | 959.8 | 1329.6 | 1128.3 |
| 4.9 to 6.1 | 19.4 | 178.7 | 398.2 | 703.2 | 920.0 | 712.6 |
| 6.1 to 7.4 | 15.2 | 135.0 | 316.2 | 539.4 | 740.3 | 428.7 |
| 7.4 to 8.6 | 11.1 | 98.9 | 229.5 | 391.9 | 483.1 | 251.9 |
| 8.6 to 9.8 | 8.0 | 57.1 | 149.9 | 244.6 | 347.8 | 214.6 |
| 9.8 to 11.1 | 21.9 | 173.6 | 454.3 | 711.7 | 1035.2 | 517.3 |
| 11.1 to 12.3 | 21.3 | 180.2 | 434.2 | 705.9 | 980.2 | 459.0 |
| 12.3 to 13.5 | 7.3 | 52.7 | 137.4 | 234.9 | 340.6 | 126.1 |
| 13.5 to 14.7 | 16.4 | 111.4 | 270.7 | 487.5 | 717.4 | 294.3 |
| 14.7 to 16.0 | 10.0 | 65.7 | 161.6 | 274.4 | 363.0 | 134.0 |
| 16.0 to 17.2 | 7.8 | 49.3 | 131.8 | 238.0 | 324.1 | 108.4 |
| 17.2 to 18.4 | 10.8 | 69.4 | 175.3 | 286.6 | 408.1 | 110.3 |
| 18.4 to 19.7 | 6.6 | 40.6 | 92.1 | 160.8 | 195.9 | 37.8 |
| 19.7 to 20.9 | 1.4 | 8.0 | 22.3 | 33.7 | 43.7 | 7.2 |
| 20.9 to 22.1 | 3.4 | 25.2 | 76.1 | 110.9 | 156.7 | 56.6 |
| 22.1 to 23.4 | 4.8 | 45.5 | 106.8 | 170.8 | 286.5 | 93.2 |
| 23.4 to 24.6 | 3.2 | 20.9 | 43.6 | 81.6 | 123.8 | 42.7 |
| 24.6 to 25.8 | 3.1 | 18.4 | 45.8 | 79.4 | 109.6 | 39.5 |
| 25.8 to 27.0 | 3.2 | 23.7 | 63.1 | 114.8 | 159.5 | 54.0 |
| 27.0 to 28.3 | 5.1 | 39.2 | 105.7 | 168.7 | 256.0 | 83.2 |
| 28.3 to 29.5 | 4.5 | 36.9 | 95.6 | 167.3 | 258.1 | 75.1 |
| 29.5 to 30.7 | 5.9 | 38.2 | 97.8 | 174.2 | 261.7 | 73.9 |
| 30.7 to 32.0 | 1.3 | 8.4 | 22.1 | 40.3 | 55.6 | 13.4 |
| 32.0 to 33.2 | 8.0 | 40.6 | 116.4 | 214.4 | 298.4 | 89.1 |
| 33.2 to 34.4 | 4.6 | 25.4 | 68.6 | 120.3 | 173.5 | 38.2 |
| 34.4 to 35.6 | 16.2 | 79.3 | 208.3 | 391.8 | 546.7 | 156.0 |
| 35.6 to 36.9 | 6.9 | 34.6 | 91.3 | 173.3 | 239.5 | 66.5 |
| 36.9 to 38.1 | 5.6 | 27.0 | 70.6 | 128.3 | 183.3 | 50.8 |
| 38.1 to 39.3 | 0.2 | 0.8 | 3.0 | 5.8 | 9.8 | 2.0 |
| 44.2 to 45.5 | 1.4 | 7.3 | 19.2 | 32.8 | 40.5 | 3.6 |
| 45.5 to 46.7 | 1.5 | 7.5 | 19.9 | 32.1 | 42.8 | 3.8 |
| 46.7 to 47.9 | 1.0 | 5.0 | 12.9 | 22.7 | 26.8 | 2.7 |

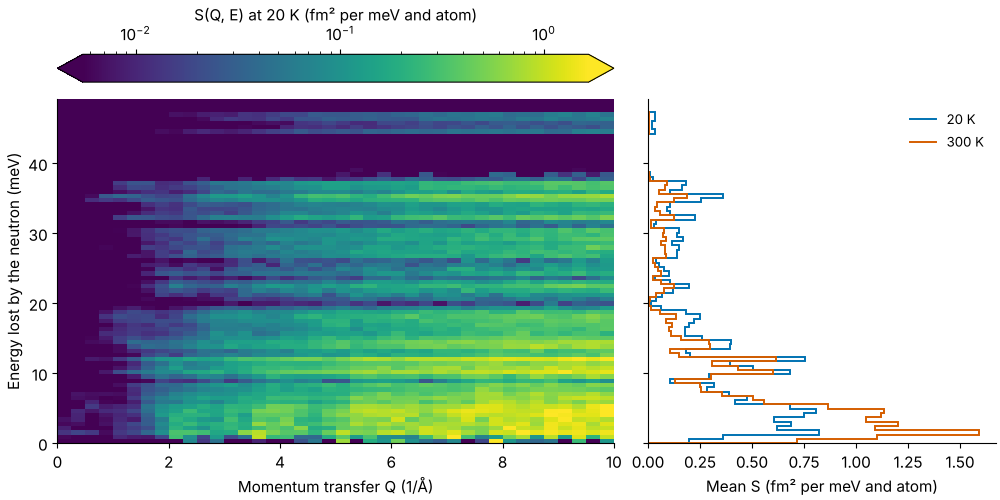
The coherent one-phonon scattering by a powder of S3 at 20 K (left, on a logarithmic scale), and its mean over Q from 2 to 10 1/Å at two temperatures (right). The speckle comes from sampling 100 vectors in each shell of Q.

These are the peaks of the mean spectrum at 20 K. A peak is a bin, 0.61 meV wide, that stands over three combined standard errors above the dip between it and any higher one. The search starts after the first bin that lies wholly above 0.1 THz, and at most the ten highest are listed.

| Energy (meV) | THz | S (fm² per meV and atom) | Standard error of S over ten batches of directions |
| --- | --- | --- | --- |
| 1.5 | 0.37 | 0.8208 | ±0.0808 |
| 4.6 | 1.11 | 0.8057 | ±0.0212 |
| 10.1 | 2.45 | 0.6825 | ±0.0170 |
| 12.0 | 2.90 | 0.7554 | ±0.0144 |
| 14.4 | 3.49 | 0.3996 | ±0.0119 |
| 18.1 | 4.38 | 0.2506 | ±0.0065 |
| 22.4 | 5.42 | 0.1990 | ±0.0062 |
| 32.3 | 7.80 | 0.2279 | ±0.0076 |
| 35.3 | 8.54 | 0.3599 | ±0.0084 |
| 37.2 | 8.99 | 0.1822 | ±0.0040 |

### Limits

As a test, six supercells were drawn from the harmonic phonons' own distribution of displacements, with zero-point motion. This is the rms force that the harmonic constants miss in them, as a share of the whole, at the first of 100, 300 and 600 K where it passes 40%. The test's supercell is smaller than the phonons', and has harmonic constants of its own. A large share need not shift an element's mean frequency much.

| T (K) | All atoms of S3 | Cl | In | Te |
| --- | --- | --- | --- | --- |
| 300 | 32% | 31% | 30% | 41% |
| 600 | 46% | 48% | 39% | 53% |

The bars cover the sampling alone. Incoherent scattering, absorption, scattering by several phonons and the modes' widths are left out, as is which Q and E an instrument can reach. With the force constants interpolated between the supercell's own wave vectors, S3 has imaginary modes down to 0.18i THz, which are left out of any sum that meets them. At q = (0, 0, 1/2) in the conventional cell's reciprocal axes, interpolation gives 0.18i THz, and a supercell that holds that wave vector gives 0.23 THz. So that mode is an artefact of the interpolation. In S3 46% of the rms force at 600 K isn't harmonic, so its values at that temperature and above are rough. For Te in S3 41% of the rms force isn't harmonic at 300 K, so that element's motion is rough from there. No separate long-range electric term is added to the phonons, so the splitting of longitudinal from transverse optical modes is missing at Γ and rough near it. Neutrons are strongly absorbed by natural In, and that absorption is left out.

Further known sources of error: the form of the fit or interpolation.

## Powder patterns and thermal motion of polymorph S3

DFT here is VASP in r²SCAN+rVV10.

The phonons here are calculated in the learned interatomic potential that was used for the structure search.

A powder pattern is how a laboratory would recognise the phase. The lines' places follow from the cell by Bragg's law, λ = 2d sin θ, and their strengths from the structure factor F = Σ f·exp(−2π² g·U·g)·exp(2πi g·r), summed over the atoms. Here g is the reciprocal vector of length 1/d, r an atom's place, U its tensor of mean square displacements, and f its scattering strength. For X-rays f starts at the atomic number and falls with sin θ/λ, and for neutrons it's a fixed length, which doesn't grow with the atomic number. Both come from standard tables for neutral, natural atoms. The wavelength is set to λ = 1.5406 Å (copper Kα₁) throughout.

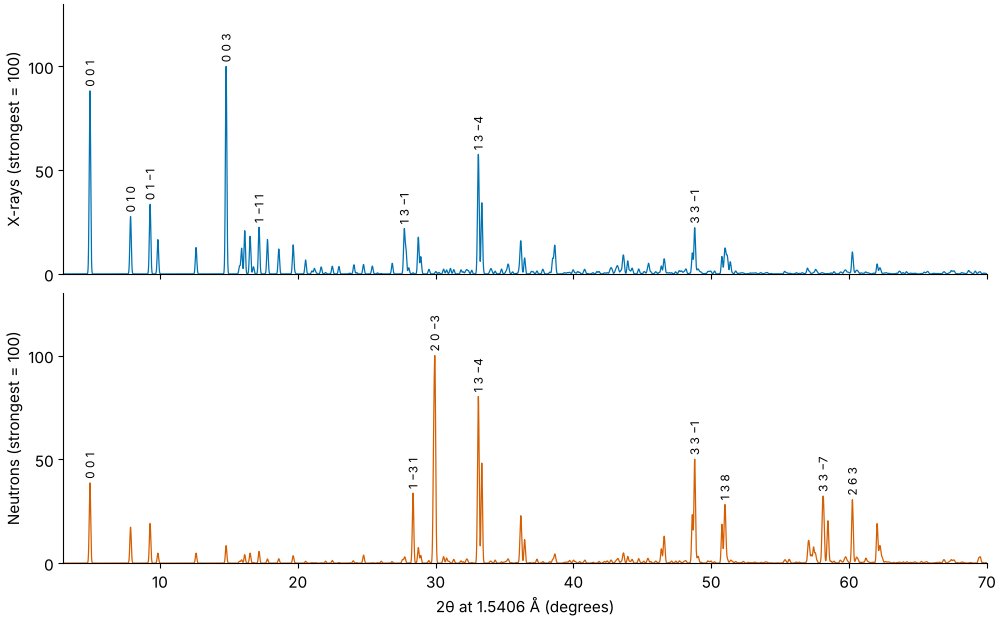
The calculated powder pattern of S3, for X-rays (top) and neutrons (bottom). Lines are given a full width of 0.12°, and some strong peaks are labelled, in the conventional cell of S3, by the reflection that adds the most at their top.

### Polymorph S3

DFT's static cell, in P1, has a = 6.413, b = 11.175 and c = 17.795 Å, with α = 90.0°, β = 97.4° and γ = 90.0°. The thermal strain comes from the learned potential's phonons in twelve strained cells. To first order it is the elastic compliance times Σ E·γ/V, where E is a mode's energy with its zero-point part, γ its Grüneisen tensor and V the volume. At 300 K that gives 0.61%, 0.45% and 1.61% along a, b and c. The cell then has a = 6.452, b = 11.224 and c = 18.081 Å, with α = 89.9°, β = 97.3° and γ = 90.0°, which is 2.7% larger in volume. The fractional coordinates are left as DFT's.

#### Thermal motion

An atom of mass m has U = Σ E·e·e*/(m·ω²), averaged over the mesh's wave vectors and summed over the branches, where E is a mode's energy with its zero-point part and e the atom's part of its eigenvector. These come from the learned potential's harmonic phonons, on a mesh of 12×8×4. A finite mesh misses a little of the longest waves' motion. At 300 K the distinct sites have the following, in Å², with B = 8π²U for the mean.

| Element and Wyckoff letter | x | y | z | Least U | Middle | Greatest | Mean U | B |
| --- | --- | --- | --- | --- | --- | --- | --- | --- |
| Cl a | 0.3003 | 0.1018 | 0.4286 | 0.0183 | 0.0193 | 0.0349 | 0.0242 | 1.91 |
| Cl a | 0.7997 | 0.9559 | 0.4286 | 0.0181 | 0.0188 | 0.0375 | 0.0248 | 1.96 |
| Cl a | 0.7268 | 0.4456 | 0.7629 | 0.0181 | 0.0196 | 0.0341 | 0.0239 | 1.89 |
| Cl a | 0.9884 | 0.9460 | 0.9248 | 0.0188 | 0.0192 | 0.0336 | 0.0239 | 1.88 |
| Cl a | 0.3043 | 0.4573 | 0.4265 | 0.0190 | 0.0202 | 0.0412 | 0.0268 | 2.11 |
| Cl a | 0.8048 | 0.6003 | 0.4262 | 0.0195 | 0.0199 | 0.0408 | 0.0267 | 2.11 |
| Cl a | 0.9668 | 0.2698 | 0.9226 | 0.0187 | 0.0199 | 0.0335 | 0.0240 | 1.90 |
| Cl a | 0.4645 | 0.1203 | 0.9245 | 0.0185 | 0.0188 | 0.0362 | 0.0245 | 1.94 |
| Cl a | 0.5948 | 0.7789 | 0.2563 | 0.0418 | 0.0816 | 0.1213 | 0.0816 | 6.44 |
| Cl a | 0.3715 | 0.9337 | 0.0904 | 0.0320 | 0.0484 | 0.1047 | 0.0617 | 4.87 |
| Cl a | 0.8483 | 0.7815 | 0.0966 | 0.0419 | 0.0648 | 0.1145 | 0.0737 | 5.82 |
| Cl a | 0.0719 | 0.9371 | 0.2607 | 0.0294 | 0.0586 | 0.1065 | 0.0648 | 5.12 |
| Cl a | 0.7530 | 0.7659 | 0.7629 | 0.0187 | 0.0202 | 0.0368 | 0.0252 | 1.99 |
| Cl a | 0.2289 | 0.9414 | 0.7628 | 0.0190 | 0.0195 | 0.0350 | 0.0245 | 1.93 |
| Cl a | 0.5342 | 0.2804 | 0.5902 | 0.0181 | 0.0195 | 0.0349 | 0.0242 | 1.91 |
| Cl a | 0.0055 | 0.1023 | 0.5910 | 0.0185 | 0.0188 | 0.0346 | 0.0240 | 1.89 |
| Cl a | 0.2734 | 0.7792 | 0.4280 | 0.0192 | 0.0196 | 0.0374 | 0.0254 | 2.01 |
| Cl a | 0.7739 | 0.2789 | 0.4282 | 0.0192 | 0.0195 | 0.0364 | 0.0250 | 1.98 |
| Cl a | 0.5088 | 0.6029 | 0.5901 | 0.0189 | 0.0190 | 0.0362 | 0.0247 | 1.95 |
| Cl a | 0.0339 | 0.7783 | 0.5902 | 0.0185 | 0.0198 | 0.0357 | 0.0246 | 1.95 |
| Cl a | 0.2517 | 0.6186 | 0.7642 | 0.0186 | 0.0191 | 0.0370 | 0.0249 | 1.97 |
| Cl a | 0.4564 | 0.7649 | 0.9269 | 0.0183 | 0.0193 | 0.0413 | 0.0263 | 2.08 |
| Cl a | 0.9566 | 0.6231 | 0.9279 | 0.0196 | 0.0202 | 0.0370 | 0.0256 | 2.02 |
| Cl a | 0.4931 | 0.4414 | 0.9267 | 0.0196 | 0.0199 | 0.0402 | 0.0266 | 2.10 |
| Cl a | 0.5045 | 0.9573 | 0.5923 | 0.0184 | 0.0196 | 0.0360 | 0.0247 | 1.95 |
| Cl a | 0.0082 | 0.4570 | 0.5912 | 0.0187 | 0.0198 | 0.0370 | 0.0252 | 1.99 |
| Cl a | 0.7592 | 0.1207 | 0.7614 | 0.0185 | 0.0191 | 0.0346 | 0.0240 | 1.90 |
| Cl a | 0.2612 | 0.2649 | 0.7602 | 0.0185 | 0.0193 | 0.0364 | 0.0247 | 1.95 |
| Cl a | 0.0844 | 0.2736 | 0.2584 | 0.0395 | 0.0779 | 0.1013 | 0.0729 | 5.76 |
| Cl a | 0.5637 | 0.1249 | 0.2612 | 0.0302 | 0.0473 | 0.1372 | 0.0716 | 5.65 |
| Cl a | 0.3375 | 0.2853 | 0.0992 | 0.0456 | 0.0693 | 0.1521 | 0.0890 | 7.03 |
| Cl a | 0.8629 | 0.1227 | 0.0911 | 0.0321 | 0.0556 | 0.0985 | 0.0621 | 4.90 |
| In a | 0.1532 | 0.9451 | 0.5097 | 0.0157 | 0.0164 | 0.0274 | 0.0198 | 1.57 |
| In a | 0.6529 | 0.1127 | 0.5098 | 0.0156 | 0.0164 | 0.0267 | 0.0196 | 1.54 |
| In a | 0.6052 | 0.6098 | 0.8451 | 0.0161 | 0.0166 | 0.0284 | 0.0204 | 1.61 |
| In a | 0.1050 | 0.7775 | 0.8447 | 0.0162 | 0.0165 | 0.0280 | 0.0202 | 1.60 |
| In a | 0.6562 | 0.4456 | 0.5090 | 0.0163 | 0.0168 | 0.0279 | 0.0203 | 1.61 |
| In a | 0.1558 | 0.6126 | 0.5090 | 0.0163 | 0.0168 | 0.0285 | 0.0205 | 1.62 |
| In a | 0.6116 | 0.2771 | 0.8431 | 0.0160 | 0.0167 | 0.0272 | 0.0200 | 1.58 |
| In a | 0.1120 | 0.1102 | 0.8427 | 0.0160 | 0.0166 | 0.0267 | 0.0197 | 1.56 |
| Te a | 0.7175 | 0.9215 | 0.1762 | 0.0291 | 0.0400 | 0.0614 | 0.0435 | 3.43 |
| Te a | 0.2153 | 0.1380 | 0.1764 | 0.0289 | 0.0386 | 0.0703 | 0.0459 | 3.63 |

| T (K) | Mean U of Cl | Mean U of In | Mean U of Te |
| --- | --- | --- | --- |
| 0 | 0.0044 | 0.0019 | 0.0025 |
| 100 | 0.0131 | 0.0070 | 0.0152 |
| 200 | 0.0248 | 0.0135 | 0.0299 |
| 300 | 0.0367 | 0.0201 | 0.0447 |
| 400 | 0.0488 | 0.0267 | 0.0596 |
| 600 | 0.0729 | 0.0400 | 0.0893 |
| 900 | 0.1092 | 0.0599 | 0.1339 |

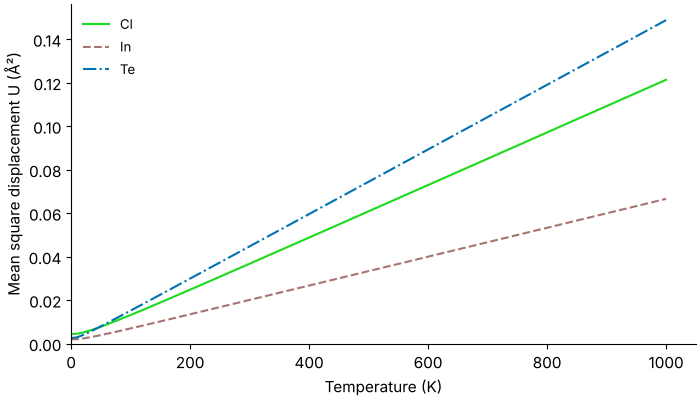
The harmonic mean square displacement along one direction in S3, averaged over directions and over each element's atoms. What remains at 0 K is zero-point motion.

#### The strongest X-ray line, worked through

For 0 0 3, d = 5.9789 Å, so 2θ = 14.80° and sin θ/λ = 0.0836 per Å. Each element's sum is over its atoms in the calculated cell of 42, and holds their phases and thermal factors.

| Element | f (electrons) | Sum, real part | Imaginary part |
| --- | --- | --- | --- |
| Cl | 15.71 | −0.894 | −0.178 |
| In | 46.43 | −7.739 | −1.473 |
| Te | 49.18 | −1.935 | −0.355 |

Adding f times each sum gives |F| = 476.9 electrons. The line's strength is |F|² times the number of equivalent reflections, 2, times the Lorentz and polarisation factor (1 + cos²2θ)/(sin²θ·cos θ) = 117.5. Neutrons have the same form without the factor 1 + cos²2θ.

#### Lines

From 2θ = 3.1° to 70°, 215 distinct reflections reach 1% of the strongest for X-rays or for neutrons. These are the 150 strongest. Reflections that overlap are listed apart.

| h k l | d (Å) | 2θ (°) | Equivalents | X-ray F (electrons) | X-ray strength (strongest = 100) | Neutron F (fm) | Neutron strength (strongest = 100) |
| --- | --- | --- | --- | --- | --- | --- | --- |
| 0 0 1 | 17.9367 | 4.92 | 2 | 147.7 | 88.3 | 37.4 | 80.3 |
| 0 1 0 | 11.2244 | 7.87 | 2 | 132.4 | 27.7 | 39.9 | 35.9 |
| 0 1 1 | 9.5218 | 9.28 | 2 | 121.2 | 16.6 | 34.6 | 19.4 |
| 0 1 −1 | 9.5081 | 9.29 | 2 | 123.6 | 17.2 | 35.8 | 20.7 |
| 0 0 2 | 8.9684 | 9.85 | 2 | 128.4 | 16.5 | 26.3 | 10.0 |
| 0 1 2 | 7.0120 | 12.61 | 2 | 100.9 | 6.2 | 23.2 | 4.7 |
| 0 1 −2 | 7.0010 | 12.63 | 2 | 105.5 | 6.8 | 25.0 | 5.5 |
| 0 0 3 | 5.9789 | 14.80 | 2 | 476.9 | 100.0 | 52.2 | 17.5 |
| 0 2 0 | 5.6122 | 15.78 | 2 | 98.4 | 3.7 | 17.9 | 1.8 |
| 1 −1 0 | 5.5603 | 15.93 | 2 | 142.1 | 7.7 | 23.0 | 2.9 |
| 1 1 0 | 5.5598 | 15.93 | 2 | 111.6 | 4.7 | 8.3 | 0.4 |
| 1 1 −1 | 5.4820 | 16.16 | 2 | 229.3 | 19.4 | 37.1 | 7.5 |
| 0 2 1 | 5.3586 | 16.53 | 2 | 92.2 | 3.0 | 16.3 | 1.4 |
| 0 2 −1 | 5.3537 | 16.55 | 2 | 208.8 | 15.3 | 41.0 | 8.7 |
| 0 1 3 | 5.2805 | 16.78 | 2 | 73.6 | 1.8 | 7.6 | 0.3 |
| 0 1 −3 | 5.2734 | 16.80 | 2 | 70.7 | 1.7 | 8.2 | 0.3 |
| 1 1 1 | 5.1543 | 17.19 | 2 | 113.0 | 4.1 | 26.8 | 3.4 |
| 1 −1 1 | 5.1525 | 17.20 | 2 | 238.3 | 18.4 | 41.7 | 8.3 |
| −1 1 2 | 4.9784 | 17.80 | 2 | 218.3 | 14.4 | 28.8 | 3.7 |
| 1 1 −2 | 4.9741 | 17.82 | 2 | 88.0 | 2.3 | 10.6 | 0.5 |
| 0 2 2 | 4.7609 | 18.62 | 2 | 190.6 | 10.0 | 31.4 | 4.0 |
| 0 2 −2 | 4.7540 | 18.65 | 2 | 91.5 | 2.3 | 10.5 | 0.4 |
| 1 1 2 | 4.5107 | 19.67 | 2 | 227.9 | 12.8 | 40.1 | 5.9 |
| −1 1 3 | 4.3163 | 20.56 | 2 | 122.6 | 3.4 | 13.1 | 0.6 |
| 1 1 −3 | 4.3123 | 20.58 | 2 | 124.8 | 3.5 | 19.4 | 1.3 |
| 0 2 3 | 4.0952 | 21.68 | 2 | 90.3 | 1.6 | 5.9 | 0.1 |
| 0 2 −3 | 4.0886 | 21.72 | 2 | 98.2 | 1.9 | 8.7 | 0.2 |
| −1 2 2 | 3.9490 | 22.50 | 2 | 107.5 | 2.1 | 23.7 | 1.6 |
| 1 2 −2 | 3.9447 | 22.52 | 2 | 95.4 | 1.7 | 20.6 | 1.2 |
| 1 −1 3 | 3.8644 | 23.00 | 2 | 115.5 | 2.4 | 14.3 | 0.6 |
| 1 1 −4 | 3.6923 | 24.08 | 2 | 157.7 | 4.0 | 1.6 | 0.0 |
| −1 2 3 | 3.5936 | 24.76 | 2 | 120.3 | 2.2 | 36.8 | 3.2 |
| 1 2 −3 | 3.5889 | 24.79 | 2 | 126.9 | 2.4 | 37.1 | 3.2 |
| 0 0 5 | 3.5873 | 24.80 | 2 | 33.2 | 0.2 | 29.9 | 2.1 |
| 0 2 −4 | 3.5005 | 25.42 | 2 | 140.8 | 2.8 | 9.5 | 0.2 |
| 1 −1 4 | 3.3161 | 26.86 | 2 | 174.2 | 3.9 | 13.0 | 0.3 |
| 2 0 −1 | 3.2216 | 27.67 | 2 | 28.8 | 0.1 | 28.4 | 1.5 |
| −1 3 1 | 3.2158 | 27.72 | 2 | 281.8 | 9.5 | 9.0 | 0.2 |
| 1 3 −1 | 3.2139 | 27.73 | 2 | 284.4 | 9.7 | 12.0 | 0.3 |
| −1 2 4 | 3.2114 | 27.76 | 2 | 123.2 | 1.8 | 42.3 | 3.4 |
| 1 2 −4 | 3.2070 | 27.80 | 2 | 118.7 | 1.7 | 38.7 | 2.8 |
| 2 0 0 | 3.2003 | 27.86 | 2 | 302.8 | 10.9 | 4.8 | 0.0 |
| −1 1 5 | 3.1786 | 28.05 | 2 | 147.6 | 2.5 | 8.0 | 0.1 |
| 1 3 1 | 3.1448 | 28.36 | 2 | 41.6 | 0.2 | 114.0 | 23.6 |
| 1 −3 1 | 3.1436 | 28.37 | 2 | 42.6 | 0.2 | 120.1 | 26.2 |
| 2 0 −2 | 3.1422 | 28.38 | 2 | 36.7 | 0.2 | 108.5 | 21.4 |
| −1 3 2 | 3.1042 | 28.74 | 2 | 297.3 | 9.8 | 70.3 | 8.8 |
| 1 3 −2 | 3.1011 | 28.77 | 2 | 277.3 | 8.5 | 63.5 | 7.1 |
| 2 0 1 | 3.0839 | 28.93 | 2 | 270.4 | 8.0 | 65.9 | 7.6 |
| 0 0 6 | 2.9895 | 29.86 | 2 | 8.2 | 0.0 | 242.7 | 97.1 |
| 2 0 −3 | 2.9824 | 29.94 | 2 | 26.1 | 0.1 | 204.4 | 68.6 |
| 1 3 2 | 2.9803 | 29.96 | 2 | 24.6 | 0.1 | 201.9 | 66.8 |
| 1 −3 2 | 2.9779 | 29.98 | 2 | 25.7 | 0.1 | 195.6 | 62.6 |
| −1 3 3 | 2.9226 | 30.56 | 2 | 112.7 | 1.2 | 47.2 | 3.5 |
| 1 3 −3 | 2.9188 | 30.60 | 2 | 113.1 | 1.2 | 47.5 | 3.5 |
| 2 0 2 | 2.9005 | 30.80 | 2 | 141.7 | 1.9 | 56.8 | 5.0 |
| 1 1 5 | 2.8752 | 31.08 | 2 | 158.8 | 2.4 | 7.7 | 0.1 |
| −1 2 5 | 2.8547 | 31.31 | 2 | 124.1 | 1.4 | 42.8 | 2.8 |
| 2 0 −4 | 2.7758 | 32.22 | 2 | 16.6 | 0.0 | 36.4 | 1.9 |
| 1 3 3 | 2.7705 | 32.29 | 2 | 13.0 | 0.0 | 33.0 | 1.6 |
| −1 3 4 | 2.7058 | 33.08 | 2 | 614.9 | 31.0 | 258.7 | 91.1 |
| 1 3 −4 | 2.7019 | 33.13 | 2 | 630.0 | 32.4 | 266.0 | 96.1 |
| 2 0 3 | 2.6841 | 33.36 | 2 | 646.4 | 33.6 | 273.1 | 100.0 |
| 2 2 −3 | 2.6327 | 34.03 | 2 | 142.5 | 1.6 | 23.6 | 0.7 |
| 2 1 3 | 2.6109 | 34.32 | 2 | 95.9 | 0.7 | 36.7 | 1.7 |
| 1 −3 4 | 2.5436 | 35.26 | 2 | 143.5 | 1.5 | 37.1 | 1.7 |
| −1 3 5 | 2.4821 | 36.16 | 2 | 380.6 | 9.8 | 159.2 | 29.3 |
| 1 3 −5 | 2.4784 | 36.22 | 2 | 360.4 | 8.7 | 150.7 | 26.1 |
| 2 0 4 | 2.4621 | 36.46 | 2 | 341.3 | 7.7 | 143.9 | 23.5 |
| 2 1 4 | 2.4053 | 37.36 | 2 | 95.8 | 0.6 | 37.6 | 1.5 |
| 2 0 −6 | 2.3366 | 38.50 | 2 | 341.3 | 6.8 | 58.1 | 3.5 |
| 1 3 5 | 2.3293 | 38.62 | 2 | 340.8 | 6.8 | 63.5 | 4.1 |
| 1 −3 5 | 2.3264 | 38.67 | 2 | 328.3 | 6.3 | 59.6 | 3.6 |
| −2 2 5 | 2.3253 | 38.69 | 2 | 179.9 | 1.9 | 46.9 | 2.2 |
| −1 3 6 | 2.2689 | 39.69 | 2 | 94.0 | 0.5 | 41.2 | 1.7 |
| 1 3 −6 | 2.2655 | 39.76 | 2 | 93.5 | 0.5 | 40.5 | 1.6 |
| 2 0 5 | 2.2511 | 40.02 | 2 | 116.8 | 0.7 | 47.7 | 2.2 |
| 2 2 −6 | 2.1561 | 41.86 | 2 | 152.8 | 1.1 | 43.0 | 1.6 |
| 2 4 −2 | 2.0923 | 43.20 | 2 | 199.4 | 1.8 | 45.4 | 1.7 |
| 2 2 5 | 2.0900 | 43.25 | 2 | 160.8 | 1.2 | 51.9 | 2.3 |
| −1 3 7 | 2.0743 | 43.60 | 2 | 342.8 | 5.2 | 85.2 | 6.0 |
| 1 3 −7 | 2.0712 | 43.67 | 2 | 353.0 | 5.5 | 90.3 | 6.7 |
| 2 0 6 | 2.0588 | 43.94 | 2 | 356.5 | 5.6 | 87.0 | 6.2 |
| −2 4 3 | 2.0446 | 44.26 | 2 | 192.2 | 1.6 | 51.7 | 2.2 |
| −1 5 3 | 2.0246 | 44.73 | 2 | 189.7 | 1.5 | 61.8 | 3.0 |
| 1 5 −3 | 2.0225 | 44.78 | 2 | 144.5 | 0.9 | 45.9 | 1.7 |
| 0 0 9 | 1.9930 | 45.47 | 2 | 297.6 | 3.6 | 15.9 | 0.2 |
| 2 0 −8 | 1.9559 | 46.39 | 2 | 300.1 | 3.5 | 135.7 | 13.7 |
| 1 3 7 | 1.9492 | 46.56 | 2 | 314.8 | 3.8 | 142.6 | 15.0 |
| 1 −3 7 | 1.9467 | 46.62 | 2 | 330.1 | 4.2 | 149.9 | 16.5 |
| 2 1 −8 | 1.9264 | 47.14 | 2 | 101.1 | 0.4 | 46.2 | 1.5 |
| 2 4 −5 | 1.8875 | 48.17 | 2 | 189.9 | 1.3 | 48.6 | 1.6 |
| 0 6 0 | 1.8707 | 48.63 | 2 | 538.7 | 10.1 | 265.2 | 48.2 |
| −3 3 1 | 1.8648 | 48.80 | 2 | 561.6 | 10.9 | 273.3 | 50.8 |
| 3 3 −1 | 1.8643 | 48.81 | 2 | 570.5 | 11.2 | 279.3 | 53.1 |
| 0 6 1 | 1.8609 | 48.90 | 2 | 162.4 | 0.9 | 63.0 | 2.7 |
| 0 6 −1 | 1.8603 | 48.92 | 2 | 136.3 | 0.6 | 52.4 | 1.9 |
| −3 3 2 | 1.8562 | 49.04 | 2 | 163.6 | 0.9 | 68.7 | 3.2 |
| 3 3 −2 | 1.8554 | 49.06 | 2 | 147.7 | 0.7 | 61.2 | 2.5 |
| 2 0 −9 | 1.7965 | 50.78 | 2 | 483.7 | 7.4 | 243.0 | 37.6 |
| 1 3 8 | 1.7903 | 50.97 | 2 | 475.2 | 7.1 | 240.9 | 36.7 |
| 1 −3 8 | 1.7882 | 51.03 | 2 | 460.0 | 6.6 | 233.1 | 34.3 |
| 0 6 3 | 1.7862 | 51.09 | 2 | 289.2 | 2.6 | 40.3 | 1.0 |
| 0 6 −3 | 1.7846 | 51.14 | 2 | 291.4 | 2.6 | 43.6 | 1.2 |
| −3 3 4 | 1.7838 | 51.17 | 2 | 311.9 | 3.0 | 48.4 | 1.5 |
| 3 3 −4 | 1.7826 | 51.20 | 2 | 317.3 | 3.1 | 51.9 | 1.7 |
| 3 3 2 | 1.7770 | 51.38 | 2 | 304.2 | 2.8 | 39.0 | 1.0 |
| 3 −3 2 | 1.7766 | 51.39 | 2 | 303.0 | 2.8 | 41.0 | 1.1 |
| −1 3 10 | 1.6133 | 57.04 | 2 | 48.8 | 0.1 | 160.9 | 13.7 |
| 1 3 −10 | 1.6113 | 57.12 | 2 | 47.8 | 0.1 | 165.1 | 14.4 |
| −2 6 2 | 1.6079 | 57.25 | 2 | 54.8 | 0.1 | 85.7 | 3.9 |
| 2 6 −2 | 1.6070 | 57.29 | 2 | 58.4 | 0.1 | 95.0 | 4.7 |
| 2 0 9 | 1.6034 | 57.43 | 2 | 49.1 | 0.1 | 171.0 | 15.3 |
| 4 0 0 | 1.6001 | 57.55 | 2 | 51.5 | 0.1 | 105.3 | 5.8 |
| 2 6 1 | 1.5996 | 57.57 | 2 | 210.9 | 1.1 | 65.5 | 2.2 |
| 4 0 −3 | 1.5969 | 57.68 | 2 | 209.8 | 1.0 | 59.3 | 1.8 |
| −3 3 7 | 1.5873 | 58.06 | 2 | 60.2 | 0.1 | 182.6 | 17.1 |
| 0 6 6 | 1.5870 | 58.08 | 2 | 47.0 | 0.1 | 182.8 | 17.2 |
| 3 3 −7 | 1.5859 | 58.12 | 2 | 57.1 | 0.1 | 186.7 | 17.9 |
| −2 6 3 | 1.5854 | 58.14 | 2 | 56.9 | 0.1 | 158.8 | 12.9 |
| 0 6 −6 | 1.5847 | 58.17 | 2 | 45.5 | 0.0 | 182.5 | 17.1 |
| 2 6 −3 | 1.5841 | 58.19 | 2 | 54.6 | 0.1 | 156.7 | 12.6 |
| 3 3 5 | 1.5780 | 58.44 | 2 | 53.5 | 0.1 | 191.7 | 18.7 |
| 3 −3 5 | 1.5771 | 58.47 | 2 | 54.9 | 0.1 | 186.6 | 17.7 |
| 4 0 1 | 1.5763 | 58.51 | 2 | 58.8 | 0.1 | 154.6 | 12.1 |
| −4 2 2 | 1.5484 | 59.67 | 2 | 150.0 | 0.5 | 61.5 | 1.9 |
| 3 −5 0 | 1.5466 | 59.75 | 2 | 175.3 | 0.7 | 73.9 | 2.7 |
| 1 −7 1 | 1.5454 | 59.80 | 2 | 184.6 | 0.7 | 71.0 | 2.5 |
| 4 2 −3 | 1.5357 | 60.21 | 2 | 154.0 | 0.5 | 61.8 | 1.9 |
| 2 6 3 | 1.5352 | 60.23 | 2 | 402.4 | 3.5 | 211.6 | 21.7 |
| 4 0 −5 | 1.5352 | 60.23 | 2 | 404.5 | 3.5 | 209.1 | 21.2 |
| 2 −6 3 | 1.5343 | 60.27 | 2 | 408.5 | 3.6 | 214.4 | 22.3 |
| 2 0 −11 | 1.5333 | 60.32 | 2 | 195.2 | 0.8 | 72.2 | 2.5 |
| 3 5 1 | 1.5289 | 60.51 | 2 | 169.4 | 0.6 | 68.5 | 2.3 |
| 1 3 10 | 1.5282 | 60.54 | 2 | 201.0 | 0.9 | 72.2 | 2.5 |
| 1 −3 10 | 1.5265 | 60.61 | 2 | 213.6 | 1.0 | 79.3 | 3.0 |
| 1 7 2 | 1.5251 | 60.68 | 2 | 173.2 | 0.6 | 63.6 | 1.9 |
| −4 2 4 | 1.5132 | 61.20 | 2 | 133.7 | 0.4 | 57.2 | 1.6 |
| −1 3 11 | 1.4953 | 62.01 | 2 | 31.7 | 0.0 | 100.8 | 4.7 |
| 0 0 12 | 1.4947 | 62.04 | 2 | 468.3 | 4.4 | 261.5 | 31.8 |
| 1 3 −11 | 1.4936 | 62.10 | 2 | 29.8 | 0.0 | 95.7 | 4.3 |
| 4 0 −6 | 1.4912 | 62.20 | 2 | 274.3 | 1.5 | 142.1 | 9.3 |
| 2 6 4 | 1.4901 | 62.25 | 2 | 258.9 | 1.3 | 131.2 | 8.0 |
| 2 −6 4 | 1.4890 | 62.31 | 2 | 235.2 | 1.1 | 118.4 | 6.5 |
| 2 0 10 | 1.4867 | 62.41 | 2 | 26.8 | 0.0 | 91.0 | 3.8 |
| 4 0 −8 | 1.3879 | 67.42 | 2 | 253.0 | 1.1 | 74.8 | 2.3 |
| 2 6 6 | 1.3853 | 67.57 | 2 | 240.4 | 1.0 | 65.6 | 1.8 |
| 2 −6 6 | 1.3838 | 67.65 | 2 | 247.7 | 1.0 | 71.1 | 2.1 |
| −2 6 8 | 1.3529 | 69.41 | 2 | 216.0 | 0.7 | 111.6 | 4.9 |
| 2 6 −8 | 1.3509 | 69.53 | 2 | 235.2 | 0.9 | 122.7 | 6.0 |

### Limits

As a test, six supercells were drawn from the harmonic phonons' own distribution of displacements, with zero-point motion. This is the rms force that the harmonic constants miss in them, as a share of the whole, at the first of 100, 300 and 600 K where it passes 40%. The test's supercell is smaller than the phonons', and has harmonic constants of its own. A large share need not shift an element's mean frequency much.

| T (K) | All atoms of S3 | Cl | In | Te |
| --- | --- | --- | --- | --- |
| 300 | 32% | 31% | 30% | 41% |
| 600 | 46% | 48% | 39% | 53% |

Texture, absorption, anomalous scattering and diffuse scattering are left out. Neutrons are strongly absorbed by natural In, and that absorption is left out. With the force constants interpolated between the supercell's own wave vectors, S3 has imaginary modes down to 0.18i THz, which are left out of any sum that meets them. At q = (0, 0, 1/2) in the conventional cell's reciprocal axes, interpolation gives 0.18i THz, and a supercell that holds that wave vector gives 0.23 THz. So that mode is an artefact of the interpolation. In S3 46% of the rms force at 600 K isn't harmonic, so its values at that temperature and above are rough. For Te in S3 41% of the rms force isn't harmonic at 300 K, so that element's motion is rough from there. No separate long-range electric term is added to the phonons, so the splitting of longitudinal from transverse optical modes is missing at Γ and rough near it.



Further known sources of error: the form of the fit or interpolation.

## Local structure and the atoms' vibrations of polymorph S3

The phonons here are calculated in the learned interatomic potential that was used for the structure search.

Total scattering and X-ray absorption fine structure see distances between atoms, blurred by vibration. Neighbours tend to move together, so the blur is less than their separate motions would give. For two atoms joined by the unit vector d, the mean square relative displacement is σ² = d·U₁·d + d·U₂·d − 2⟨(d·u₁)(d·u₂)⟩, where U is an atom's own mean square displacement and the last term is summed over all the phonons with their phases.

### Polymorph S3

The phonons are the learned potential's, from a supercell of 1428 atoms and a mesh of 12×8×4 wave vectors. Distances are those of its static structure, with no thermal expansion.

#### Near contacts

Each row is a set of contacts that symmetry makes equal, in the first shell of its two elements. Two elements are listed if their shortest distance is within 1.25 times the larger of their nearest-neighbour distances. A shell ends at the widest gap in their distances that begins within 1.35 times the shortest. σ² is in Å². The last column is the share of the two atoms' separate motion at 300 K that their moving together removes.

| Pair | Length (Å) | In the primitive cell | σ² at 20 K | σ² at 100 K | σ² at 200 K | σ² at 300 K | σ² at 450 K | σ² at 600 K | Correlation |
| --- | --- | --- | --- | --- | --- | --- | --- | --- | --- |
| In–Cl | 2.499 | 1 | 0.0025 | 0.0029 | 0.0040 | 0.0054 | 0.0077 | 0.0100 | 86% |
| In–Cl | 2.500 | 1 | 0.0025 | 0.0029 | 0.0040 | 0.0054 | 0.0077 | 0.0101 | 86% |
| In–Cl | 2.502 | 1 | 0.0026 | 0.0029 | 0.0041 | 0.0055 | 0.0079 | 0.0103 | 86% |
| In–Cl | 2.503 | 1 | 0.0026 | 0.0029 | 0.0040 | 0.0055 | 0.0078 | 0.0103 | 85% |
| In–Cl | 2.503 | 1 | 0.0026 | 0.0029 | 0.0041 | 0.0055 | 0.0079 | 0.0103 | 86% |
| In–Cl | 2.503 | 1 | 0.0026 | 0.0029 | 0.0041 | 0.0055 | 0.0079 | 0.0103 | 86% |
| In–Cl | 2.504 | 1 | 0.0026 | 0.0029 | 0.0041 | 0.0055 | 0.0079 | 0.0104 | 86% |
| In–Cl | 2.506 | 1 | 0.0026 | 0.0029 | 0.0041 | 0.0056 | 0.0079 | 0.0104 | 86% |
| In–Cl | 2.506 | 1 | 0.0026 | 0.0029 | 0.0041 | 0.0056 | 0.0079 | 0.0104 | 86% |
| In–Cl | 2.506 | 1 | 0.0026 | 0.0029 | 0.0041 | 0.0056 | 0.0080 | 0.0105 | 85% |
| In–Cl | 2.507 | 1 | 0.0026 | 0.0029 | 0.0041 | 0.0056 | 0.0080 | 0.0105 | 86% |
| In–Cl | 2.507 | 1 | 0.0026 | 0.0029 | 0.0041 | 0.0056 | 0.0080 | 0.0105 | 86% |
| In–Cl | 2.507 | 1 | 0.0026 | 0.0029 | 0.0041 | 0.0056 | 0.0080 | 0.0105 | 86% |
| In–Cl | 2.508 | 1 | 0.0026 | 0.0030 | 0.0042 | 0.0057 | 0.0081 | 0.0106 | 86% |
| In–Cl | 2.508 | 1 | 0.0026 | 0.0030 | 0.0041 | 0.0056 | 0.0080 | 0.0105 | 86% |
| In–Cl | 2.508 | 1 | 0.0026 | 0.0030 | 0.0041 | 0.0056 | 0.0081 | 0.0105 | 86% |
| In–Cl | 2.509 | 1 | 0.0026 | 0.0030 | 0.0042 | 0.0057 | 0.0081 | 0.0106 | 86% |
| In–Cl | 2.509 | 1 | 0.0026 | 0.0030 | 0.0042 | 0.0057 | 0.0081 | 0.0106 | 86% |
| In–Cl | 2.509 | 1 | 0.0026 | 0.0030 | 0.0042 | 0.0057 | 0.0082 | 0.0107 | 85% |
| In–Cl | 2.509 | 1 | 0.0026 | 0.0030 | 0.0042 | 0.0057 | 0.0081 | 0.0106 | 85% |
| In–Cl | 2.510 | 1 | 0.0026 | 0.0030 | 0.0042 | 0.0057 | 0.0081 | 0.0106 | 85% |
| In–Cl | 2.510 | 1 | 0.0026 | 0.0030 | 0.0042 | 0.0057 | 0.0082 | 0.0107 | 86% |
| In–Cl | 2.510 | 1 | 0.0026 | 0.0030 | 0.0042 | 0.0057 | 0.0081 | 0.0106 | 85% |
| In–Cl | 2.510 | 1 | 0.0026 | 0.0030 | 0.0042 | 0.0057 | 0.0082 | 0.0107 | 85% |
| In–Cl | 2.510 | 1 | 0.0026 | 0.0030 | 0.0042 | 0.0057 | 0.0081 | 0.0107 | 85% |
| In–Cl | 2.511 | 1 | 0.0026 | 0.0030 | 0.0042 | 0.0057 | 0.0081 | 0.0106 | 85% |
| In–Cl | 2.511 | 1 | 0.0026 | 0.0030 | 0.0042 | 0.0057 | 0.0082 | 0.0107 | 86% |
| In–Cl | 2.511 | 1 | 0.0026 | 0.0030 | 0.0042 | 0.0057 | 0.0082 | 0.0107 | 85% |
| In–Cl | 2.511 | 1 | 0.0026 | 0.0030 | 0.0042 | 0.0057 | 0.0082 | 0.0108 | 86% |
| In–Cl | 2.512 | 1 | 0.0026 | 0.0030 | 0.0042 | 0.0057 | 0.0082 | 0.0108 | 85% |
| In–Cl | 2.512 | 1 | 0.0026 | 0.0030 | 0.0042 | 0.0057 | 0.0082 | 0.0107 | 85% |
| In–Cl | 2.512 | 1 | 0.0026 | 0.0030 | 0.0042 | 0.0057 | 0.0082 | 0.0107 | 86% |
| In–Cl | 2.512 | 1 | 0.0026 | 0.0030 | 0.0042 | 0.0057 | 0.0082 | 0.0107 | 85% |
| In–Cl | 2.513 | 1 | 0.0026 | 0.0030 | 0.0042 | 0.0058 | 0.0083 | 0.0108 | 85% |
| In–Cl | 2.513 | 1 | 0.0026 | 0.0030 | 0.0042 | 0.0058 | 0.0082 | 0.0108 | 85% |
| In–Cl | 2.513 | 1 | 0.0026 | 0.0030 | 0.0042 | 0.0058 | 0.0082 | 0.0108 | 85% |
| In–Cl | 2.514 | 1 | 0.0027 | 0.0030 | 0.0043 | 0.0058 | 0.0084 | 0.0109 | 85% |
| In–Cl | 2.514 | 1 | 0.0027 | 0.0030 | 0.0043 | 0.0059 | 0.0084 | 0.0110 | 86% |
| In–Cl | 2.514 | 1 | 0.0026 | 0.0030 | 0.0042 | 0.0058 | 0.0083 | 0.0109 | 85% |
| In–Cl | 2.515 | 1 | 0.0026 | 0.0030 | 0.0042 | 0.0058 | 0.0083 | 0.0109 | 85% |
| In–Cl | 2.516 | 1 | 0.0027 | 0.0030 | 0.0043 | 0.0059 | 0.0084 | 0.0110 | 85% |
| In–Cl | 2.516 | 1 | 0.0027 | 0.0031 | 0.0043 | 0.0059 | 0.0085 | 0.0111 | 85% |
| In–Cl | 2.516 | 1 | 0.0027 | 0.0030 | 0.0043 | 0.0058 | 0.0084 | 0.0109 | 85% |
| In–Cl | 2.517 | 1 | 0.0027 | 0.0031 | 0.0043 | 0.0059 | 0.0085 | 0.0111 | 85% |
| In–Cl | 2.518 | 1 | 0.0027 | 0.0031 | 0.0044 | 0.0060 | 0.0085 | 0.0112 | 85% |
| In–Cl | 2.518 | 1 | 0.0027 | 0.0031 | 0.0043 | 0.0059 | 0.0085 | 0.0111 | 85% |
| In–Cl | 2.520 | 1 | 0.0027 | 0.0031 | 0.0044 | 0.0060 | 0.0086 | 0.0113 | 85% |
| In–Cl | 2.521 | 1 | 0.0027 | 0.0031 | 0.0044 | 0.0060 | 0.0086 | 0.0113 | 85% |
| Te–Cl | 2.301 | 1 | 0.0017 | 0.0017 | 0.0020 | 0.0025 | 0.0033 | 0.0043 | 97% |
| Te–Cl | 2.302 | 1 | 0.0017 | 0.0017 | 0.0020 | 0.0025 | 0.0034 | 0.0044 | 97% |
| Te–Cl | 2.313 | 1 | 0.0017 | 0.0018 | 0.0022 | 0.0027 | 0.0037 | 0.0047 | 97% |
| Te–Cl | 2.315 | 1 | 0.0017 | 0.0018 | 0.0022 | 0.0027 | 0.0037 | 0.0048 | 98% |
| Te–Cl | 2.480 | 1 | 0.0026 | 0.0034 | 0.0050 | 0.0070 | 0.0101 | 0.0132 | 90% |
| Te–Cl | 2.483 | 1 | 0.0026 | 0.0035 | 0.0053 | 0.0074 | 0.0107 | 0.0140 | 90% |
| Te–Cl | 2.539 | 1 | 0.0030 | 0.0042 | 0.0066 | 0.0093 | 0.0135 | 0.0178 | 88% |
| Te–Cl | 2.543 | 1 | 0.0030 | 0.0041 | 0.0064 | 0.0090 | 0.0132 | 0.0174 | 88% |
| Te–Cl | 2.941 | 1 | 0.0054 | 0.0102 | 0.0184 | 0.0270 | 0.0402 | 0.0534 | 81% |
| Te–Cl | 2.951 | 1 | 0.0054 | 0.0106 | 0.0192 | 0.0281 | 0.0418 | 0.0556 | 76% |
| Te–Cl | 3.056 | 1 | 0.0062 | 0.0138 | 0.0255 | 0.0377 | 0.0562 | 0.0747 | 73% |
| Te–Cl | 3.072 | 1 | 0.0060 | 0.0126 | 0.0233 | 0.0343 | 0.0511 | 0.0680 | 71% |

Where a shell is narrow, a measurement sees its thermal σ² and the static variance of its lengths added together. By kind, and split at any gap of over 0.2 Å, these are:

| Pair | Contacts in the primitive cell | Mean length (Å) | Static variance (Å²) | Thermal σ² at 20 K (Å²) | At 300 K | Range of lengths (Å) | Range of σ² at 300 K |
| --- | --- | --- | --- | --- | --- | --- | --- |
| In–Cl | 48 | 2.510 | 0.0000 | 0.0026 | 0.0057 | 2.499 to 2.521 | 0.0054 to 0.0060 |
| Te–Cl from 2.30 Å | 8 | 2.409 | 0.0108 | 0.0022 | 0.0054 | 2.301 to 2.543 | 0.0025 to 0.0093 |
| Te–Cl from 2.94 Å | 4 | 3.005 | 0.0035 | 0.0057 | 0.0318 | 2.941 to 3.072 | 0.0270 to 0.0377 |

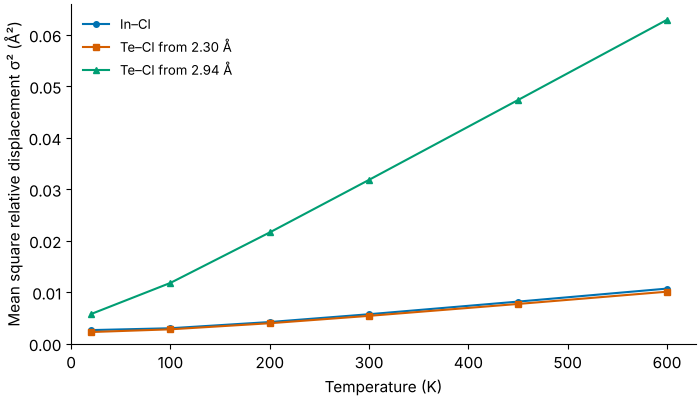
The mean σ² of each kind of near contact in S3. A stiff bond has a small value that rises slowly.

#### Pair distribution

Every pair within 13.5 Å adds a Gaussian of variance σ² at its distance. With ρᵢⱼ(r) the pairs of two elements per Å and per atom, each counted from both of its atoms, ρ the atoms per Å³ and w an element's weight, G(r) = Σ wᵢ·wⱼ·ρᵢⱼ(r)/(⟨w⟩²·r) − 4πr·ρ. Here ρ = 1/29.410. For X-rays w is taken as the atomic number, and for neutrons it is the natural element's scattering length in pymatgen's table. At 300 K, in 1/Å²:

| r (Å) | X-rays | neutrons |
| --- | --- | --- |
| 1.20 | −0.51 | −0.51 |
| 1.30 | −0.56 | −0.56 |
| 1.40 | −0.60 | −0.60 |
| 1.50 | −0.64 | −0.64 |
| 1.60 | −0.68 | −0.68 |
| 1.70 | −0.73 | −0.73 |
| 1.80 | −0.77 | −0.77 |
| 1.90 | −0.81 | −0.81 |
| 2.00 | −0.85 | −0.85 |
| 2.10 | −0.90 | −0.90 |
| 2.20 | −0.83 | −0.88 |
| 2.30 | 0.12 | −0.39 |
| 2.40 | 1.76 | 0.18 |
| 2.50 | 5.89 | 1.86 |
| 2.60 | 2.30 | 0.33 |
| 2.70 | −0.77 | −0.98 |
| 2.80 | −1.07 | −1.12 |
| 2.90 | −1.06 | −1.13 |
| 3.00 | −1.07 | −1.13 |
| 3.10 | −1.11 | −1.09 |
| 3.20 | −1.08 | −0.79 |
| 3.30 | −0.74 | 0.35 |
| 3.40 | −0.08 | 2.28 |
| 3.50 | 0.70 | 3.68 |
| 3.60 | 2.25 | 4.09 |
| 3.70 | 2.79 | 3.28 |
| 3.80 | 0.76 | 1.76 |
| 3.90 | −0.51 | 0.55 |
| 4.00 | −0.84 | −0.23 |
| 4.10 | −1.06 | −0.78 |
| 4.20 | −1.12 | −1.12 |
| 4.30 | −0.80 | −1.18 |
| 4.40 | −0.15 | −1.02 |
| 4.50 | 0.37 | −0.84 |
| 4.60 | 0.27 | −0.88 |
| 4.70 | −0.36 | −1.10 |
| 4.80 | −0.95 | −1.18 |
| 4.90 | −1.11 | −0.68 |
| 5.00 | −1.03 | 0.03 |
| 5.10 | −1.22 | −0.23 |
| 5.20 | −1.47 | −0.79 |
| 5.30 | −1.49 | −0.98 |
| 5.40 | −1.27 | −1.05 |
| 5.50 | −0.58 | −0.97 |
| 5.60 | 0.68 | −0.60 |
| 5.70 | 1.82 | −0.17 |
| 5.80 | 2.02 | 0.03 |
| 5.90 | 1.51 | 0.14 |
| 6.00 | 1.06 | 0.57 |
| 6.10 | 1.06 | 1.46 |
| 6.20 | 1.64 | 2.57 |
| 6.30 | 2.32 | 3.25 |
| 6.40 | 2.10 | 2.90 |
| 6.50 | 0.77 | 1.63 |
| 6.60 | −0.65 | 0.21 |
| 6.70 | −1.41 | −0.76 |
| 6.80 | −1.58 | −1.18 |
| 6.90 | −1.46 | −1.21 |
| 7.00 | −1.20 | −1.01 |
| 7.10 | −0.84 | −0.76 |
| 7.20 | −0.41 | −0.56 |
| 7.30 | −0.03 | −0.48 |
| 7.40 | 0.22 | −0.47 |
| 7.50 | 0.42 | −0.50 |
| 7.60 | 0.70 | −0.51 |
| 7.70 | 0.98 | −0.46 |
| 7.80 | 1.01 | −0.28 |
| 7.90 | 0.74 | 0.06 |
| 8.00 | 0.39 | 0.45 |

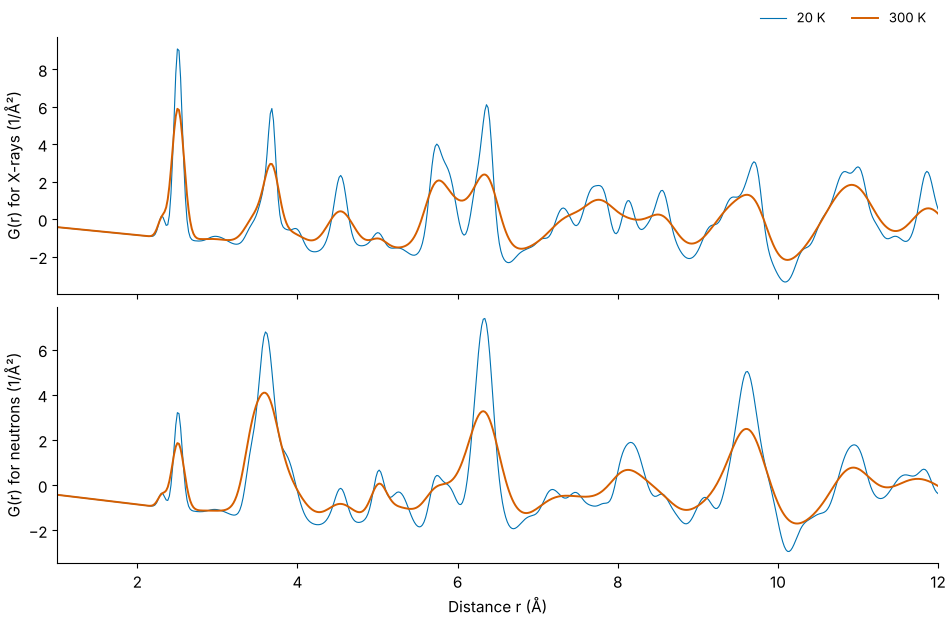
The reduced pair distribution function of S3 at 20 and 300 K, weighted for X-rays and for neutrons. The peaks' widths come from harmonic vibration alone, with no instrument's blur.

#### Kinetic energies and isotopes

An atom's kinetic energy K is half of its share of every mode's energy, and its mean force constant is its mass times its mean square angular frequency. K exceeds the classical 3kT/2 by an amount that, when hot, goes as the force constant over the mass, so among one element's sites the stiffest draws the heavy isotopes most. Modes too soft to count elsewhere are given their classical energy here. For a nominal isotope one unit heavier than the element's mean mass m, whether or not it has one, ln β = (K/kT − 3/2)/(m + 1), to first order in the mass. For the first site below at 300 K that is (41.879/25.852 − 1.5)/(35.45 + 1) = 3.29×10⁻³. Between two phases at equilibrium the difference of their 1000 ln β is the vibrational part of the fractionation, per thousand. In the heaviest elements the nucleus's size matters more.

| Element | Atoms | Nearest neighbour (Å) | K at 20 K (meV) | K at 300 K | K at 600 K | Force constant (N/m) | 1000 ln β at 300 K | At 600 K |
| --- | --- | --- | --- | --- | --- | --- | --- | --- |
| Cl | 1 | 2.500 | 17.505 | 41.879 | 79.135 | 89 | 3.29 | 0.84 |
| Cl | 1 | 2.503 | 17.325 | 41.820 | 79.105 | 88 | 3.23 | 0.82 |
| Cl | 1 | 2.506 | 17.445 | 41.847 | 79.118 | 88 | 3.26 | 0.83 |
| Cl | 1 | 2.509 | 17.366 | 41.808 | 79.098 | 87 | 3.22 | 0.82 |
| Cl | 1 | 2.510 | 16.938 | 41.701 | 79.043 | 84 | 3.10 | 0.79 |
| Cl | 1 | 2.508 | 17.001 | 41.723 | 79.054 | 85 | 3.13 | 0.80 |
| Cl | 1 | 2.503 | 17.557 | 41.872 | 79.131 | 89 | 3.28 | 0.84 |
| Cl | 1 | 2.504 | 17.332 | 41.809 | 79.099 | 87 | 3.22 | 0.82 |
| Cl | 1 | 2.313 | 14.976 | 41.769 | 79.098 | 88 | 3.17 | 0.82 |
| Cl | 1 | 2.480 | 13.722 | 40.925 | 78.648 | 62 | 2.28 | 0.58 |
| Cl | 1 | 2.302 | 15.694 | 41.959 | 79.197 | 93 | 3.38 | 0.87 |
| Cl | 1 | 2.543 | 13.416 | 40.771 | 78.567 | 57 | 2.11 | 0.54 |
| Cl | 1 | 2.511 | 17.155 | 41.756 | 79.071 | 86 | 3.16 | 0.80 |
| Cl | 1 | 2.508 | 17.396 | 41.835 | 79.112 | 88 | 3.24 | 0.83 |
| Cl | 1 | 2.507 | 17.413 | 41.841 | 79.116 | 88 | 3.25 | 0.83 |
| Cl | 1 | 2.510 | 17.371 | 41.823 | 79.106 | 88 | 3.23 | 0.82 |
| Cl | 1 | 2.503 | 17.267 | 41.801 | 79.095 | 87 | 3.21 | 0.82 |
| Cl | 1 | 2.502 | 17.263 | 41.792 | 79.090 | 87 | 3.20 | 0.81 |
| Cl | 1 | 2.506 | 17.359 | 41.822 | 79.105 | 88 | 3.23 | 0.82 |
| Cl | 1 | 2.506 | 17.385 | 41.833 | 79.111 | 88 | 3.24 | 0.83 |
| Cl | 1 | 2.510 | 17.281 | 41.800 | 79.094 | 87 | 3.21 | 0.82 |
| Cl | 1 | 2.499 | 17.351 | 41.855 | 79.123 | 89 | 3.27 | 0.83 |
| Cl | 1 | 2.511 | 16.982 | 41.693 | 79.039 | 84 | 3.09 | 0.79 |
| Cl | 1 | 2.514 | 16.915 | 41.691 | 79.038 | 84 | 3.09 | 0.79 |
| Cl | 1 | 2.509 | 17.139 | 41.751 | 79.069 | 86 | 3.15 | 0.80 |
| Cl | 1 | 2.507 | 17.183 | 41.767 | 79.077 | 86 | 3.17 | 0.81 |
| Cl | 1 | 2.508 | 17.357 | 41.822 | 79.106 | 88 | 3.23 | 0.82 |
| Cl | 1 | 2.509 | 17.194 | 41.770 | 79.079 | 86 | 3.18 | 0.81 |
| Cl | 1 | 2.301 | 15.655 | 41.961 | 79.199 | 93 | 3.38 | 0.87 |
| Cl | 1 | 2.483 | 13.779 | 40.931 | 78.651 | 62 | 2.28 | 0.58 |
| Cl | 1 | 2.315 | 15.027 | 41.763 | 79.094 | 87 | 3.17 | 0.82 |
| Cl | 1 | 2.539 | 13.296 | 40.752 | 78.558 | 57 | 2.09 | 0.53 |
| In | 1 | 2.500 | 12.493 | 40.664 | 78.515 | 176 | 0.63 | 0.16 |
| In | 1 | 2.503 | 12.504 | 40.666 | 78.517 | 176 | 0.63 | 0.16 |
| In | 1 | 2.499 | 12.511 | 40.670 | 78.519 | 176 | 0.63 | 0.16 |
| In | 1 | 2.508 | 12.493 | 40.664 | 78.516 | 176 | 0.63 | 0.16 |
| In | 1 | 2.502 | 12.526 | 40.676 | 78.521 | 177 | 0.63 | 0.16 |
| In | 1 | 2.503 | 12.524 | 40.675 | 78.521 | 177 | 0.63 | 0.16 |
| In | 1 | 2.504 | 12.507 | 40.670 | 78.519 | 176 | 0.63 | 0.16 |
| In | 1 | 2.503 | 12.504 | 40.667 | 78.517 | 176 | 0.63 | 0.16 |
| Te | 1 | 2.302 | 13.123 | 41.184 | 78.792 | 253 | 0.72 | 0.19 |
| Te | 1 | 2.301 | 13.102 | 41.180 | 78.790 | 252 | 0.72 | 0.19 |

### Limits

As a test, six supercells were drawn from the harmonic phonons' own distribution of displacements, with zero-point motion. This is the rms force that the harmonic constants miss in them, as a share of the whole, at the first of 100, 300 and 600 K where it passes 40%. The test's supercell is smaller than the phonons', and has harmonic constants of its own. A large share need not shift an element's mean frequency much.

| T (K) | All atoms of S3 | Cl | In | Te |
| --- | --- | --- | --- | --- |
| 300 | 32% | 31% | 30% | 41% |
| 600 | 46% | 48% | 39% | 53% |

The motion is harmonic, so the peaks are symmetric. These values have no error bar of their own. With the force constants interpolated between the supercell's own wave vectors, S3 has imaginary modes down to 0.18i THz, which are left out of any sum that meets them. At q = (0, 0, 1/2) in the conventional cell's reciprocal axes, interpolation gives 0.18i THz, and a supercell that holds that wave vector gives 0.23 THz. So that mode is an artefact of the interpolation. In S3 46% of the rms force at 600 K isn't harmonic, so its values at that temperature and above are rough. For Te in S3 41% of the rms force isn't harmonic at 300 K, so that element's motion is rough from there. No separate long-range electric term is added to the phonons, so the splitting of longitudinal from transverse optical modes is missing at Γ and rough near it. Neutrons are strongly absorbed by natural In, and that absorption is left out.

## Optical properties of In4TeCl16 in polymorph S3

It is one ordered structure, in space group P1.

#### Set-up

The cell has 42 atoms, and these vectors in Å, which fix the axes x, y and z and all fractional coordinates: a₁ = (6.4132, 0.0031, 0.0027); a₂ = (-0.0135, 11.1745, 0.0004); a₃ = (-2.2923, -0.0153, 17.6466). The ground state is that of r²SCAN+rVV10 in VASP, at 600 eV on a 3×2×1 mesh, with 340 valence electrons.

```
       N       E                     dE             d eps       ncg     rms          rms(c)
DAV:   1    -0.467011730457E+03   -0.46701E+03   -0.36184E+01  2952   0.698E+01    0.106E+01
DAV:   2    -0.465838973428E+03    0.11728E+01   -0.67086E+00  3232   0.315E+01    0.707E+00
DAV:   3    -0.465428960232E+03    0.41001E+00   -0.11912E+00  3264   0.106E+01    0.464E+00
DAV:   4    -0.465388158980E+03    0.40801E-01   -0.49277E-01  3112   0.582E+00    0.223E+00
DAV:   5    -0.465378548692E+03    0.96103E-02   -0.93716E-02  3272   0.298E+00    0.561E-01
DAV:   6    -0.465380674474E+03   -0.21258E-02   -0.28363E-02  3280   0.156E+00    0.532E-01
DAV:   7    -0.465381204096E+03   -0.52962E-03   -0.46067E-03  3248   0.673E-01    0.407E-01
DAV:   8    -0.465382848283E+03   -0.16442E-02   -0.36174E-03  3144   0.470E-01    0.184E-01
DAV:   9    -0.465383174366E+03   -0.32608E-03   -0.71893E-04  3176   0.451E-01    0.125E-01
DAV:  10    -0.465383324688E+03   -0.15032E-03   -0.68825E-05  1584   0.128E-01    0.795E-02
DAV:  11    -0.465384343831E+03   -0.10191E-02   -0.70583E-04  2424   0.173E-01    0.415E-02
DAV:  12    -0.465384429915E+03   -0.86085E-04   -0.72252E-05  1760   0.138E-01    0.304E-02
DAV:  13    -0.465384551460E+03   -0.12154E-03   -0.23688E-05  1376   0.767E-02    0.245E-02
DAV:  14    -0.465384850775E+03   -0.29931E-03   -0.30640E-04  2360   0.831E-02    0.174E-02
DAV:  15    -0.465384871712E+03   -0.20937E-04   -0.12749E-05  1336   0.765E-02    0.132E-02
DAV:  16    -0.465384886272E+03   -0.14560E-04   -0.16476E-05  1368   0.662E-02    0.103E-02
DAV:  17    -0.465384885058E+03    0.12141E-05   -0.26583E-05  1368   0.602E-02
   1 F= -.46538489E+03 E0= -.46538489E+03  d E =-.185146E-13
```

Its density was then held while many empty bands were found on other meshes. ε₂ is the sum of the squared dipoles of all the vertical transitions at each energy, integrated by tetrahedra, and ε₁ follows from it by the Kramers–Kronig relation. This treats electrons and holes as independent, so it has no excitons, no local fields and no transitions that need a phonon. These are the optical run's main settings.

```
ENCUT = 600
NBANDS = 519
ISMEAR = -5
SIGMA = 0.03
METAGGA = R2SCAN
LUSE_VDW = True
BPARAM = 11.95
CPARAM = 0.0093
ICHARG = 11
LOPTICS = True
OMEGAMAX = 120
NEDOS = 12001
CSHIFT = 1e-06
```

#### Convergence

On the 2×2×2 mesh VASP's real part begins with the static tensor:

```
  frequency dependent      REAL DIELECTRIC FUNCTION (independent particle, no local field effects) density-density
     E(ev)        X           Y           Z          XY          YZ          ZX
    0.000000    3.627814    3.476281    3.489165    0.007450   -0.008407    0.061109
```

On the 4×2×2 mesh VASP's real part begins with the static tensor:

```
  frequency dependent      REAL DIELECTRIC FUNCTION (independent particle, no local field effects) density-density
     E(ev)        X           Y           Z          XY          YZ          ZX
    0.000000    3.599006    3.478294    3.471432    0.008671   -0.006442    0.046866
```

| Mesh | Distinct points | Bands | Complete to (eV) | Least direct gap (eV) | ε₁(0) along x | Along y | Along z | Mean |
| --- | --- | --- | --- | --- | --- | --- | --- | --- |
| 2×2×2 | 8 | 528 | 25.19 | 3.347 | 3.628 | 3.476 | 3.489 | 3.531 |
| 4×2×2 | 12 | 528 | 25.17 | 3.347 | 3.599 | 3.478 | 3.471 | 3.516 |

A run is complete up to its top band's lowest level, measured from the valence top. VASP rounds the number of bands up to suit its processors, so two meshes can have unlike numbers. The finer mesh is the one used from here on. As a check, the static limit was also summed directly from the dipoles at the mesh's points, as ε = 1 + (8π e²/V) Σ w r²/ΔE, where r² is the squared dipole as a mean over x, y and z, with e² = 14.400 eV Å, V = 1264.72 Å³ and w each point's weight with its spins. That gives 3.526, against 3.516 from VASP. Up to 23 eV, where both runs are complete, this sum is 3.499 on the coarser mesh and 3.494 on the finer. The table shows how this sum and the oscillator strengths build up with the transitions' energy.

| Up to (eV) | ε₁(0) so far | Electrons' worth of strength |
| --- | --- | --- |
| 4 | 1.154 | 1.94 |
| 5 | 1.389 | 6.44 |
| 6 | 1.723 | 15.63 |
| 7 | 1.917 | 23.07 |
| 8 | 2.133 | 34.45 |
| 9 | 2.398 | 52.01 |
| 10 | 2.598 | 68.54 |
| 11 | 2.783 | 87.26 |
| 12 | 2.958 | 108.48 |
| 14 | 3.222 | 148.82 |
| 16 | 3.342 | 173.35 |
| 18 | 3.411 | 191.40 |
| 20 | 3.452 | 204.78 |
| 22 | 3.483 | 217.39 |
| 24 | 3.501 | 226.08 |
| 26 | 3.511 | 231.63 |
| 28 | 3.515 | 234.34 |
| 30 | 3.518 | 236.49 |
| all | 3.526 | 245.74 |

A complete set of bands would give about the cell's 340 electrons, so 94 are missing, all in transitions above 25.17 eV. One electron's strength at the energy ΔE adds (4π e² ħ²/mV)/ΔE² = 1.09 eV²/ΔE² to the static permittivity. So the permittivity here is too low, by at most 94 × 1.09/25.17² = 0.16, and by less as far as those transitions lie higher.

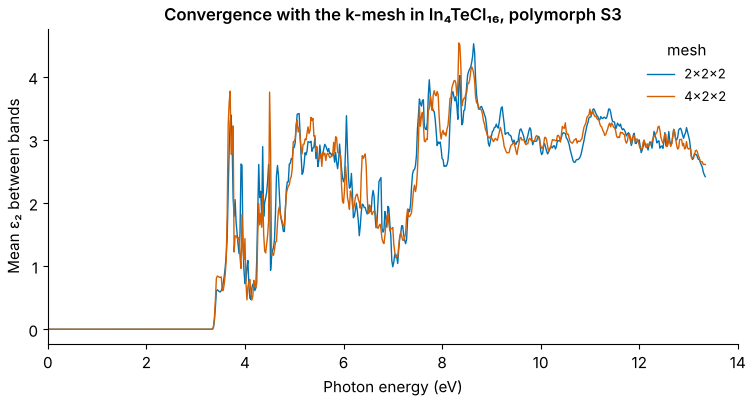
The mean ε₂ of transitions between bands on each k-mesh, as calculated, with no shift and no further smoothing.

#### The gap

The band edges were sought on the finer mesh and in a further run at the held density, at Γ and at the band edges' own points. These are VASP's levels in eV round the gap, where the edges and the least direct gap lie.

```
 k-point     2 :       0.0000    0.5000    0.5000
  band No.  band energies     occupation
    169      -0.2889      2.00000
    170      -0.0222      2.00000
    171       3.3837      0.00000
    172       3.6133      0.00000
 k-point     1 :       0.0000    0.0000    0.5000
  band No.  band energies     occupation
    169      -0.2893      2.00000
    170      -0.0310      2.00000
    171       3.3158      0.00000
    172       3.5300      0.00000
```

So r²SCAN+rVV10 has the valence top at (0, 0.5, 0.5) and the conduction bottom at (0, 0, 0.5), and its gap is 3.3158 − (-0.0222) = 3.338 eV. The least direct gap is 3.347 eV, at (0, 0, 0.5).

A semilocal functional tends to make gaps too narrow, so the levels were calculated again in the hybrid HSE06. A gap needs fewer k-points than a spectrum does. It was run at 500 eV on a 2×2×1 mesh, with the band edges' own points added at no weight where the mesh lacks them. r²SCAN was run first with the same settings and no rVV10, to give the starting orbitals and a gap to compare with.

```
 k-point     5 :       0.0000    0.5000    0.5000
  band No.  band energies     occupation
    169      -0.2918      2.00000
    170      -0.0257      2.00000
    171       3.3874      0.00000
    172       3.6126      0.00000
 k-point     6 :       0.0000    0.0000    0.5000
  band No.  band energies     occupation
    169      -0.2924      2.00000
    170      -0.0339      2.00000
    171       3.3309      0.00000
    172       3.5495      0.00000
```

Its gap is 3.3309 − (-0.0257) = 3.357 eV, and its least direct gap among these few points 3.365 eV. The hybrid then took these settings and cycles.

```
ENCUT = 500
NBANDS = 192
GGA = PE
LHFCALC = True
HFSCREEN = 0.20787
PRECFOCK = Fast
```

```
       N       E                     dE             d eps       ncg     rms          rms(c)
DAV:   1    -0.159683378801E+03   -0.15968E+03   -0.42378E+00  4376   0.224E+01    0.341E+00
DAV:   2    -0.159743081967E+03   -0.59703E-01   -0.47478E-01  4592   0.316E+00    0.349E+00
DAV:   3    -0.159745530963E+03   -0.24490E-02   -0.35456E-02  4560   0.201E+00    0.299E+00
DAV:   4    -0.159744745443E+03    0.78552E-03   -0.22458E-03  1800   0.691E-01    0.227E+00
DAV:   5    -0.159744421423E+03    0.32402E-03   -0.21754E-03  1928   0.537E-01    0.178E+00
DAV:   6    -0.159744236821E+03    0.18460E-03   -0.93739E-04  1536   0.423E-01    0.135E+00
DAV:   7    -0.159744168891E+03    0.67930E-04   -0.95132E-04  1296   0.490E-01
   1 F= -.15974417E+03 E0= -.15974417E+03  d E =-.355756E-23
```

These are its levels at every point that was run.

```
 k-point     1 :       0.0000    0.0000    0.0000
  band No.  band energies     occupation
    169      -0.6939      2.00000
    170      -0.4056      2.00000
    171       3.5788      0.00000
    172       3.6759      0.00000
 k-point     2 :       0.5000    0.0000    0.0000
  band No.  band energies     occupation
    169      -0.6544      2.00000
    170      -0.6338      2.00000
    171       3.7242      0.00000
    172       3.7580      0.00000
 k-point     3 :       0.0000    0.5000    0.0000
  band No.  band energies     occupation
    169      -0.6946      2.00000
    170      -0.3913      2.00000
    171       3.5996      0.00000
    172       3.8386      0.00000
 k-point     4 :       0.5000    0.5000    0.0000
  band No.  band energies     occupation
    169      -0.6517      2.00000
    170      -0.6343      2.00000
    171       3.7190      0.00000
    172       3.7568      0.00000
 k-point     5 :       0.0000    0.5000    0.5000
  band No.  band energies     occupation
    169      -0.6940      2.00000
    170      -0.3879      2.00000
    171       3.5941      0.00000
    172       3.8608      0.00000
 k-point     6 :       0.0000    0.0000    0.5000
  band No.  band energies     occupation
    169      -0.6937      2.00000
    170      -0.3968      2.00000
    171       3.5246      0.00000
    172       3.7711      0.00000
```

The valence top lies at (0, 0.5, 0.5) and the conduction bottom at (0, 0, 0.5), so the gap is 3.5246 − (-0.3879) = 3.913 eV. Among these points the least direct gap is 3.921 eV, at (0, 0, 0.5). At the same settings the hybrid thus changes the gap by +0.556 eV. Those settings, with no rVV10, a lower cutoff and fewer points, take the gap from r²SCAN+rVV10's 3.338 to 3.357 eV, which no error bar here covers. Against the gap of the spectrum's own bands, HSE06's lies 3.9125 − 3.3380 = 0.5745 eV higher. Moving all their empty levels up by that puts their least direct gap at 3.347 + 0.575 = 3.92 eV.

For an error bar both were run again on a 2×1×1 mesh. First r²SCAN, then HSE06:

```
 k-point     3 :       0.0000    0.5000    0.5000
  band No.  band energies     occupation
    169      -0.2931      2.00000
    170      -0.0270      2.00000
    171       3.3861      0.00000
    172       3.6113      0.00000
 k-point     4 :       0.0000    0.0000    0.5000
  band No.  band energies     occupation
    169      -0.2937      2.00000
    170      -0.0352      2.00000
    171       3.3307      0.00000
    172       3.5512      0.00000
```

```
 k-point     3 :       0.0000    0.5000    0.5000
  band No.  band energies     occupation
    169      -0.6951      2.00000
    170      -0.3885      2.00000
    171       3.5913      0.00000
    172       3.8582      0.00000
 k-point     4 :       0.0000    0.0000    0.5000
  band No.  band energies     occupation
    169      -0.6973      2.00000
    170      -0.4000      2.00000
    171       3.5256      0.00000
    172       3.7754      0.00000
```

Here the gaps are 3.3307 − (-0.0270) = 3.358 eV and 3.5256 − (-0.3885) = 3.914 eV, so the hybrid's change is +0.556 eV. HSE06's gaps on the two meshes differ by |3.9125 − 3.9141| = 0.0016 eV.

Heavy atoms' orbitals make up part of the band edges, so r²SCAN was also run with spinors and spin–orbit coupling, self-consistently on a 2×1×1 mesh with the band edges' own points added. These are the edges without the coupling, and then with it, where each level holds one electron.

```
 k-point     3 :       0.0000    0.5000    0.5000
  band No.  band energies     occupation
    169      -0.2932      2.00000
    170      -0.0271      2.00000
    171       3.3860      0.00000
    172       3.6113      0.00000
 k-point     4 :       0.0000    0.0000    0.5000
  band No.  band energies     occupation
    169      -0.2937      2.00000
    170      -0.0353      2.00000
    171       3.3306      0.00000
    172       3.5512      0.00000
```

```
 k-point     3 :       0.0000    0.5000    0.5000
  band No.  band energies     occupation
    337      -0.2837      1.00000
    338      -0.2836      1.00000
    339      -0.0157      1.00000
    340      -0.0157      1.00000
    341       3.1280      0.00000
    342       3.1281      0.00000
    343       3.4732      0.00000
    344       3.4732      0.00000
 k-point     4 :       0.0000    0.0000    0.5000
  band No.  band energies     occupation
    337      -0.2842      1.00000
    338      -0.2841      1.00000
    339      -0.0240      1.00000
    340      -0.0239      1.00000
    341       3.1173      0.00000
    342       3.1174      0.00000
    343       3.4649      0.00000
    344       3.4649      0.00000
```

The gap goes from 3.3306 − (-0.0271) = 3.358 eV to 3.1173 − (-0.0157) = 3.133 eV, a change of -0.225 eV. Added to HSE06's gap, that gives 3.69 eV. The spectrum below leaves the coupling out.

#### Which transitions are allowed

A transition's oscillator strength along an axis is f = ΔE |r|² / (ħ²/2m), with r the dipole between its two states, read from VASP's file WAVEDER. It is added up over degenerate levels, for one spin. ħ²/2m is 3.810 eV Å². Here and below, physical constants are CODATA's. V1 is the highest filled band and C1 the lowest empty one. Here a transition counts as allowed if f reaches 0.05 along some axis, as forbidden if it stays under 0.001, and as weak in between. These are the lowest at the points of the further run, among those from at most the 11 highest filled bands to at most the 7 lowest empty ones, with r²SCAN+rVV10's own energies.

At (0, 0, 0.5):

| ΔE (eV) | From | To | r² along x, y, z (Å²) | f along x | f along y | f along z | Kind |
| --- | --- | --- | --- | --- | --- | --- | --- |
| 3.347 | V1 (Cl p 74% and Te s 21%) | C1 (Te p 34%, Cl p 28%, In s 27% and Cl s 10%) | 0.0219, 0.0002, 0.8791 | 0.0192 | 0.0002 | 0.7722 | allowed |
| 3.561 | V1 (Cl p 74% and Te s 21%) | C2 (In s 46%, Cl p 27% and Te p 16%) | 0.0450, 0.0039, 0.0396 | 0.0421 | 0.0037 | 0.0370 | weak |
| 3.605 | V2 (Cl p 75% and Te s 19%) | C1 (Te p 34%, Cl p 28%, In s 27% and Cl s 10%) | 0.0001, 0.0004, 0.0078 | 0.0001 | 0.0004 | 0.0073 | weak |
| 3.644 | V1 (Cl p 74% and Te s 21%) | C3 (Te p 47%, Cl p 32% and In s 17%) | 0.9729, 0.0001, 0.0100 | 0.9304 | 0.0001 | 0.0096 | allowed |
| 3.665 | V1 (Cl p 74% and Te s 21%) | C4 (In s 34%, Te p 32% and Cl p 30%) | 0.4304, 0.0802, 0.0051 | 0.4140 | 0.0771 | 0.0049 | allowed |
| 3.718 | V1 (Cl p 74% and Te s 21%) | C5 (Te p 43%, Cl p 34% and In s 16%) | 0.0832, 0.2782, 0.0031 | 0.0812 | 0.2715 | 0.0030 | allowed |
| 3.776 | V1 (Cl p 74% and Te s 21%) | C6 (In s 36%, Cl p 31% and Te p 27%) | 0.0073, 0.2851, 0.0001 | 0.0072 | 0.2825 | 0.0001 | allowed |
| 3.819 | V2 (Cl p 75% and Te s 19%) | C2 (In s 46%, Cl p 27% and Te p 16%) | 0.0008, 0.0007, 0.0002 | 0.0008 | 0.0007 | 0.0002 | forbidden |
| 3.851 | V1 (Cl p 74% and Te s 21%) | C7 (In s 56% and Cl p 27%) | 0.0033, 0.0029, 0.0000 | 0.0033 | 0.0029 | 0.0000 | weak |
| 3.902 | V2 (Cl p 75% and Te s 19%) | C3 (Te p 47%, Cl p 32% and In s 17%) | 0.1219, 0.0005, 0.0116 | 0.1249 | 0.0005 | 0.0119 | allowed |
| 3.924 | V2 (Cl p 75% and Te s 19%) | C4 (In s 34%, Te p 32% and Cl p 30%) | 0.0922, 0.0006, 0.0174 | 0.0950 | 0.0006 | 0.0179 | allowed |
| 3.976 | V2 (Cl p 75% and Te s 19%) | C5 (Te p 43%, Cl p 34% and In s 16%) | 0.0958, 0.0030, 0.0682 | 0.1000 | 0.0031 | 0.0712 | allowed |

At (0, 0.5, 0.5):

| ΔE (eV) | From | To | r² along x, y, z (Å²) | f along x | f along y | f along z | Kind |
| --- | --- | --- | --- | --- | --- | --- | --- |
| 3.406 | V1 (Cl p 74% and Te s 21%) | C1 (Te p 55% and Cl p 33%) | 0.0769, 0.0026, 0.8105 | 0.0688 | 0.0023 | 0.7246 | allowed |
| 3.636 | V1 (Cl p 74% and Te s 21%) | C2 (Te p 56% and Cl p 33%) | 1.2172, 0.0274, 0.0081 | 1.1614 | 0.0262 | 0.0077 | allowed |
| 3.667 | V1 (Cl p 74% and Te s 21%) | C3 (Te p 43%, Cl p 32% and In s 16%) | 0.1409, 0.4179, 0.0047 | 0.1356 | 0.4022 | 0.0045 | allowed |
| 3.673 | V2 (Cl p 75% and Te s 19%) | C1 (Te p 55% and Cl p 33%) | 0.0007, 0.0001, 0.0047 | 0.0007 | 0.0001 | 0.0045 | weak |
| 3.697 | V1 (Cl p 74% and Te s 21%) | C4 (Te p 42%, Cl p 34% and In s 16%) | 0.0375, 0.2155, 0.0002 | 0.0364 | 0.2091 | 0.0002 | allowed |
| 3.776 | V1 (Cl p 74% and Te s 21%) | C5 (In s 59% and Cl p 27%) | 0.0009, 0.0041, 0.0000 | 0.0009 | 0.0041 | 0.0000 | weak |
| 3.820 | V1 (Cl p 74% and Te s 21%) | C6 (In s 61% and Cl p 27%) | 0.0600, 0.0106, 0.0047 | 0.0602 | 0.0106 | 0.0047 | allowed |
| 3.870 | V1 (Cl p 74% and Te s 21%) | C7 (In s 63% and Cl p 28%) | 0.0465, 0.0112, 0.0000 | 0.0472 | 0.0113 | 0.0000 | weak |
| 3.902 | V2 (Cl p 75% and Te s 19%) | C2 (Te p 56% and Cl p 33%) | 0.0420, 0.0003, 0.0079 | 0.0430 | 0.0003 | 0.0081 | weak |
| 3.933 | V2 (Cl p 75% and Te s 19%) | C3 (Te p 43%, Cl p 32% and In s 16%) | 0.0470, 0.0089, 0.0463 | 0.0486 | 0.0092 | 0.0478 | weak |
| 3.964 | V2 (Cl p 75% and Te s 19%) | C4 (Te p 42%, Cl p 34% and In s 16%) | 0.1935, 0.0021, 0.1005 | 0.2013 | 0.0022 | 0.1045 | allowed |
| 4.043 | V2 (Cl p 75% and Te s 19%) | C5 (In s 59% and Cl p 27%) | 0.0536, 0.0257, 0.0032 | 0.0569 | 0.0272 | 0.0034 | allowed |

At Γ:

| ΔE (eV) | From | To | r² along x, y, z (Å²) | f along x | f along y | f along z | Kind |
| --- | --- | --- | --- | --- | --- | --- | --- |
| 3.412 | V1 (Cl p 73% and Te s 21%) | C1 (Te p 54% and Cl p 33%) | 0.0318, 0.0007, 0.7845 | 0.0285 | 0.0006 | 0.7025 | allowed |
| 3.482 | V1 (Cl p 73% and Te s 21%) | C2 (In s 63%, Cl p 22% and Cl s 13%) | 0.0114, 0.0000, 0.0064 | 0.0104 | 0.0000 | 0.0059 | weak |
| 3.641 | V1 (Cl p 73% and Te s 21%) | C3 (Te p 35%, Cl p 30% and In s 30%) | 0.5314, 0.0046, 0.0117 | 0.5078 | 0.0044 | 0.0112 | allowed |
| 3.659 | V2 (Cl p 75% and Te s 19%) | C1 (Te p 54% and Cl p 33%) | 0.0000, 0.0003, 0.0068 | 0.0000 | 0.0002 | 0.0065 | weak |
| 3.677 | V1 (Cl p 73% and Te s 21%) | C4 (Te p 48%, Cl p 32% and In s 16%) | 0.9660, 0.0024, 0.0045 | 0.9323 | 0.0023 | 0.0044 | allowed |
| 3.729 | V2 (Cl p 75% and Te s 19%) | C2 (In s 63%, Cl p 22% and Cl s 13%) | 0.0003, 0.0108, 0.0000 | 0.0003 | 0.0106 | 0.0000 | weak |
| 3.744 | V1 (Cl p 73% and Te s 21%) | C5 (Te p 49% and Cl p 34%) | 0.0220, 0.6148, 0.0032 | 0.0217 | 0.6041 | 0.0032 | allowed |
| 3.796 | V1 (Cl p 73% and Te s 21%) | C6 (In s 47%, Cl p 30% and Te p 19%) | 0.0025, 0.0108, 0.0006 | 0.0025 | 0.0107 | 0.0006 | weak |
| 3.888 | V2 (Cl p 75% and Te s 19%) | C3 (Te p 35%, Cl p 30% and In s 30%) | 0.1690, 0.0007, 0.0520 | 0.1725 | 0.0008 | 0.0531 | allowed |
| 3.920 | V1 (Cl p 73% and Te s 21%) | C7 (In s 61% and Cl p 27%) | 0.0006, 0.0000, 0.0019 | 0.0006 | 0.0000 | 0.0019 | weak |
| 3.924 | V2 (Cl p 75% and Te s 19%) | C4 (Te p 48%, Cl p 32% and In s 16%) | 0.0512, 0.0000, 0.0406 | 0.0528 | 0.0000 | 0.0418 | allowed |
| 3.991 | V2 (Cl p 75% and Te s 19%) | C5 (Te p 49% and Cl p 34%) | 0.0105, 0.0017, 0.0003 | 0.0110 | 0.0018 | 0.0003 | weak |

The lowest transition, at (0, 0, 0.5), goes from Cl p 74% and Te s 21% to Te p 34%, Cl p 28%, In s 27% and Cl s 10%. It is allowed, with f = 0.772 along z.

#### The spectrum

These are rows of VASP's imaginary part, every 0.1 eV and then every 0.5, on the 4×2×2 mesh, from just under the gap, before any shift.

```
  frequency dependent IMAGINARY DIELECTRIC FUNCTION (independent particle, no local field effects) density-density
     E(ev)      X         Y         Z        XY        YZ        ZX
    3.100000    0.000000    0.000000    0.000000    0.000000    0.000000    0.000000
    3.200000    0.000000    0.000000    0.000000    0.000000    0.000000    0.000000
    3.300000    0.000000    0.000000    0.000000    0.000000    0.000000    0.000000
    3.400000    0.072087    0.006662    1.217326    0.000606    0.068010    0.129736
    3.500000    0.164159    0.041458    2.263348   -0.025927    0.188261   -0.067655
    3.600000    0.640520    0.977852    0.998716   -0.294474    0.040680   -0.139833
    3.700000    7.469201    2.501595    1.601889    0.158290   -0.379983    0.941349
    3.800000    2.137644    1.534914    0.818809    0.404550   -0.527318    0.124669
    3.900000    2.129381    0.381345    0.742529    0.060130   -0.029744   -0.026065
    4.000000    3.463688    0.224031    0.443105    0.057939    0.041134   -0.417999
    4.100000    1.458045    0.342130    0.729346    0.044135   -0.027733    0.190877
    4.200000    0.648999    0.592646    0.638616    0.175725    0.217161    0.318396
    4.300000    1.628670    1.605692    1.420243    0.172158   -0.043562    1.002507
    4.400000    1.675406    1.017650    1.072425   -0.204382   -0.355049    0.607770
    4.500000    3.284375    0.979551    3.317491   -0.038999   -0.316930    1.775387
    4.600000    0.864118    1.424867    1.444997   -0.094800    0.183408    0.079502
    4.700000    1.666343    2.032395    2.101660    0.155278    0.075389    0.036423
    4.800000    1.153760    1.857397    1.881874   -0.175731    0.258836    0.032777
    4.900000    2.104588    2.221859    2.263088   -0.174591    0.146117   -0.103686
    5.000000    2.495793    3.436693    3.195979   -0.022373   -0.035173    0.194401
    5.100000    3.293406    3.593548    2.925790    0.481167   -0.081665    0.089599
    5.200000    3.028211    3.127419    2.568920   -0.049238    0.037572    0.031170
    5.300000    3.283338    3.054535    2.752380   -0.199851    0.156980   -0.454930
    5.400000    3.380799    2.590473    3.102036   -0.221945   -0.026125   -0.233843
    5.500000    2.888712    2.885245    2.684489    0.419438   -0.278627    0.028076
    5.600000    3.058638    2.266395    2.495206    0.219493   -0.063668    0.012103
    5.700000    3.178571    2.397802    2.791637    0.030202   -0.051874    0.118606
    5.800000    2.927351    2.994550    3.418729    0.075719    0.005476    0.835796
    5.900000    2.663824    2.663994    3.183953   -0.026778   -0.483340    0.588753
    6.000000    1.931439    1.989900    2.077728    0.007072   -0.267506    0.271176
    6.100000    2.053557    1.470791    2.705965    0.180584    0.093763   -0.117888
    6.200000    1.921570    1.277489    2.372900    0.178821   -0.129094   -0.175191
    6.300000    1.999827    1.618545    2.372902   -0.156061    0.223996   -0.188299
    6.400000    2.668941    3.418935    2.157463   -0.292536    0.261718    0.131087
    6.500000    1.737343    2.241193    1.421723    0.014679   -0.025245   -0.173767
    6.600000    2.499361    1.853452    1.195061    0.493170   -0.033735    0.219259
    6.700000    2.239070    1.673154    0.870042    0.102044   -0.081793    0.281492
    6.800000    1.643014    1.849813    0.653879   -0.133703   -0.082201    0.008437
    6.900000    2.298942    2.546262    0.752348   -0.011281    0.267165   -0.214133
    7.000000    2.144634    2.668806    0.456664    0.013616   -0.020074   -0.103346
    7.100000    1.511739    1.516871    0.328418   -0.073368    0.064490    0.170222
    7.200000    2.012944    1.753011    0.482076   -0.270900    0.115233    0.202698
    7.300000    2.445098    2.185204    1.001071    0.409364   -0.253835    0.000702
    7.400000    2.204422    2.602623    1.267107   -0.063029   -0.095190   -0.100571
    7.500000    2.800080    2.489551    2.119748   -0.156958   -0.433244    0.143110
    7.600000    4.509332    2.944812    3.269050    0.820834    0.002146    0.026708
    7.700000    2.408811    3.412280    3.114954   -0.203506    0.375698   -0.354387
    7.800000    3.067836    4.190334    3.251063   -0.130254    0.128348   -0.133281
    7.900000    4.313209    3.902852    3.026732    0.367782    0.148118   -0.268107
    8.000000    3.732814    3.361605    2.240326   -0.241634    0.096004   -0.322958
    8.100000    3.130588    3.973711    2.458750   -0.461823    0.217526   -0.306959
    8.200000    3.246854    5.216570    3.047617   -0.453643   -0.131556   -0.478458
    8.300000    3.417755    4.827072    2.910504   -0.229296    0.443374   -0.424974
    8.400000    3.677961    3.504192    2.999953    0.327963    0.077613   -0.505264
    8.500000    3.671937    3.198119    4.371137    0.400636   -0.257267   -0.592704
    8.600000    4.263408    3.959340    4.305844    0.153576   -0.256041    0.011458
    8.700000    3.516187    3.807157    3.508209   -0.332572    0.033558    0.053891
    8.800000    3.562095    3.537570    3.308376   -0.383413    0.409627   -0.214503
    8.900000    2.953176    2.829268    3.670360    0.094687   -0.029693   -0.000009
    9.000000    2.928099    2.549527    3.644012    0.142498   -0.035714   -0.082463
    9.100000    2.690377    2.641016    3.752526    0.106617    0.079001   -0.060131
    9.200000    2.726484    3.019551    3.715807   -0.215480   -0.003337    0.044090
    9.300000    2.464589    2.572426    3.427155   -0.069542    0.070685    0.241498
    9.400000    2.412028    2.481076    3.886745   -0.147703   -0.108480    0.170028
    9.500000    2.530994    2.443667    3.506205    0.084483   -0.169766    0.112461
    9.600000    2.814287    2.516745    3.811727   -0.008029    0.092472   -0.020491
    9.700000    2.666910    2.399868    3.729844   -0.003275    0.071576   -0.097748
    9.800000    2.660549    2.335933    3.992665    0.133568    0.077398    0.112142
    9.900000    2.730947    2.563278    3.892708    0.162971    0.018463   -0.045736
   10.000000    2.520991    2.468943    3.758580    0.087174   -0.150807   -0.065283
   10.100000    2.794318    2.699524    3.617817    0.084233   -0.271454    0.036933
   10.200000    2.771260    2.829367    2.939916    0.051878    0.016191    0.034711
   10.300000    3.022095    3.144704    2.795410   -0.145056    0.071123    0.105597
   10.400000    2.978129    3.005560    2.824286   -0.016404   -0.044456    0.002352
   10.500000    3.418374    3.246040    3.260533    0.029949   -0.043988   -0.002011
   10.600000    3.069334    2.974605    2.868543    0.056899   -0.023952   -0.033167
   10.700000    3.053810    3.090551    2.863771   -0.075349    0.036974   -0.038712
   10.800000    2.815641    3.062087    3.074235    0.000402    0.057495   -0.014061
   10.900000    3.066701    3.423499    3.235269   -0.067872   -0.103771    0.008960
   11.000000    3.483597    3.731115    3.311822   -0.060161   -0.098061   -0.105426
   11.100000    3.354946    3.566103    3.201276   -0.047794   -0.093295   -0.082352
   11.200000    3.158659    3.331234    3.270241   -0.079129    0.115253   -0.002931
   11.300000    2.945619    3.150930    3.124162   -0.014885    0.101846   -0.100590
   11.400000    3.383848    3.207590    3.194706    0.043156    0.065481    0.003610
   11.500000    3.198947    3.166715    3.230996   -0.087688   -0.090150    0.030299
   11.600000    3.019913    2.992193    3.019805    0.030829   -0.086538   -0.103086
   11.700000    2.991127    2.966789    3.325886   -0.047792    0.055927   -0.107629
   11.800000    2.950984    3.081544    3.314652   -0.048284   -0.014044   -0.281709
   11.900000    3.061042    3.092078    2.875103    0.081957    0.048726   -0.216138
   12.000000    2.854302    2.966677    2.813942    0.029475   -0.137041   -0.090868
   12.100000    3.063132    2.960726    2.967780   -0.015423    0.040449   -0.091609
   12.200000    2.890738    2.860821    3.029627    0.023723    0.119115    0.090106
   12.300000    2.996718    3.108552    3.087332   -0.004444    0.052973    0.165390
   12.400000    3.189896    3.131870    3.472536   -0.029128   -0.119557    0.302123
   12.500000    2.787918    2.942702    3.126546    0.026128    0.044535    0.128774
   12.600000    2.941617    3.071905    3.015853    0.193287    0.002368   -0.119461
   12.700000    3.118273    3.200196    3.198213   -0.092014    0.067898    0.002861
   12.800000    2.957370    2.894687    2.614485    0.084804   -0.005648    0.016689
   12.900000    3.165989    3.023645    2.634745   -0.046114   -0.059495   -0.027734
   13.000000    3.266133    2.891477    2.454543    0.026512    0.017291   -0.094214
   13.100000    2.980295    2.664093    2.515358    0.064793    0.015861    0.051279
   13.200000    2.730775    2.746053    2.749351   -0.025170   -0.040819   -0.181985
   13.300000    2.705847    2.470379    2.691369    0.010896   -0.010783    0.030233
   13.500000    2.265946    2.329252    2.533811   -0.090764   -0.039067   -0.014564
   14.000000    2.019643    1.968442    1.852678   -0.079894    0.016042   -0.015835
   14.500000    1.459273    1.498386    1.500556   -0.001277    0.026033   -0.020209
   15.000000    1.303158    1.325392    1.344872   -0.028477   -0.045947    0.011680
   15.500000    1.246427    1.328963    1.402311   -0.043109   -0.083641    0.027337
   16.000000    1.133132    1.186090    1.148517   -0.021452    0.013838   -0.010834
   16.500000    0.981007    1.051361    0.984924    0.000309    0.025348   -0.012536
   17.000000    0.902055    0.892384    0.903626   -0.027761   -0.007752    0.012307
   17.500000    0.812108    0.854977    0.787976    0.014204    0.022394   -0.009972
   18.000000    0.745082    0.753359    0.730390   -0.019964    0.007955    0.004284
   18.500000    0.755892    0.766074    0.687109   -0.004302    0.010963    0.000196
   19.000000    0.624027    0.589621    0.602292   -0.006057   -0.015103    0.001831
   19.500000    0.523686    0.521853    0.621045    0.009925    0.024424   -0.030068
   20.000000    0.474602    0.482624    0.461413    0.000137    0.006334   -0.015085
   20.500000    0.464171    0.457837    0.478202    0.002537    0.002556    0.003888
   21.000000    0.515672    0.513937    0.551116   -0.005342    0.008853   -0.002313
   21.500000    0.601664    0.622121    0.507841   -0.004453   -0.012138    0.028281
   22.000000    0.497860    0.494181    0.431482    0.008916    0.010941   -0.004986
   22.500000    0.446312    0.391182    0.367850   -0.010795    0.002264   -0.010896
   23.000000    0.292822    0.293601    0.368351   -0.000863   -0.000206   -0.005844
   23.500000    0.249818    0.253122    0.308635    0.001588    0.000819    0.000699
   24.000000    0.217554    0.222523    0.244593    0.003632   -0.003262    0.002159
```

Every transition under 30 eV was moved up by the 0.575 eV that brings the gap to HSE06's, with its dipole kept, and ε₁ was found again. That takes the mean static permittivity from 3.52 to 3.34, with principal values from 3.28 to 3.43.

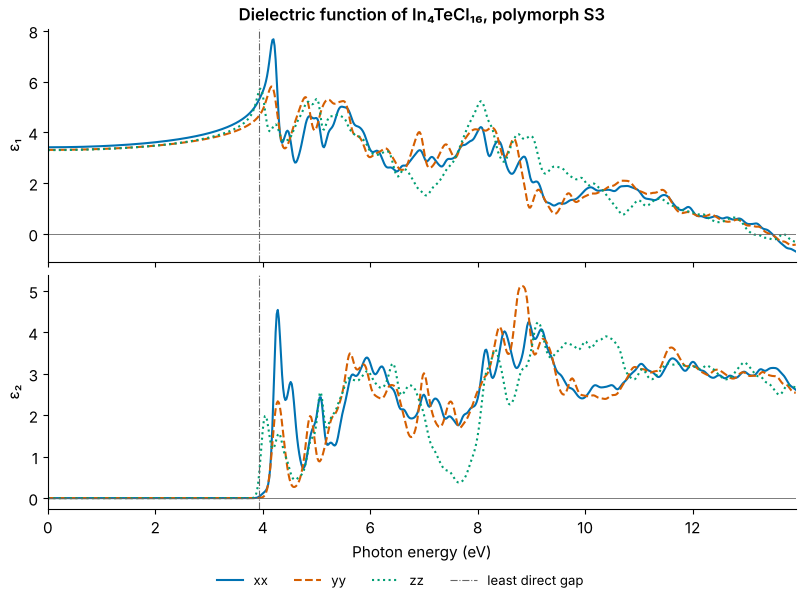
The real (top) and imaginary (bottom) diagonal parts of the dielectric tensor from independent transitions in r²SCAN+rVV10, moved up by 0.57 eV to HSE06's gap, smoothed by 0.05 eV.

The table gives the tensor that results, in the axes above, each value as a mean over 0.02 eV. The complex index is n + ik = √ε, the absorption coefficient is α = 4πk/λ, and the reflectance face on is |(√ε − 1)/(√ε + 1)|². In the table n, k and α are those of the mean of the tensor's diagonal, and R is the mean over its three principal polarisations.

| Energy (eV) | ε₁ xx | ε₁ yy | ε₁ zz | ε₁ xy | ε₁ xz | ε₁ yz | ε₂ xx | ε₂ yy | ε₂ zz | ε₂ xy | ε₂ xz | ε₂ yz | n | k | α (1/µm) | R (%) |
| --- | --- | --- | --- | --- | --- | --- | --- | --- | --- | --- | --- | --- | --- | --- | --- | --- |
| 0.0 | 3.41 | 3.31 | 3.30 | 0.01 | 0.04 | -0.01 | 0.00 | 0.00 | 0.00 | 0.00 | 0.00 | 0.00 | 1.828 | 0.000 | 0.00 | 8.6 |
| 0.5 | 3.42 | 3.32 | 3.31 | 0.01 | 0.04 | -0.01 | 0.00 | 0.00 | 0.00 | 0.00 | 0.00 | 0.00 | 1.830 | 0.000 | 0.00 | 8.6 |
| 1.0 | 3.46 | 3.35 | 3.34 | 0.01 | 0.04 | -0.01 | 0.00 | 0.00 | 0.00 | 0.00 | 0.00 | 0.00 | 1.839 | 0.000 | 0.00 | 8.7 |
| 1.5 | 3.52 | 3.40 | 3.39 | 0.01 | 0.05 | -0.01 | 0.00 | 0.00 | 0.00 | 0.00 | 0.00 | 0.00 | 1.854 | 0.000 | 0.00 | 8.9 |
| 2.0 | 3.61 | 3.48 | 3.48 | 0.01 | 0.05 | -0.01 | 0.00 | 0.00 | 0.00 | 0.00 | 0.00 | 0.00 | 1.876 | 0.000 | 0.00 | 9.3 |
| 2.5 | 3.75 | 3.59 | 3.60 | 0.01 | 0.06 | -0.01 | 0.00 | 0.00 | 0.00 | 0.00 | 0.00 | 0.00 | 1.910 | 0.000 | 0.00 | 9.8 |
| 3.0 | 3.97 | 3.76 | 3.80 | 0.01 | 0.07 | -0.01 | 0.00 | 0.00 | 0.00 | 0.00 | 0.00 | 0.00 | 1.960 | 0.000 | 0.00 | 10.5 |
| 3.1 | 4.03 | 3.81 | 3.85 | 0.01 | 0.08 | -0.01 | 0.00 | 0.00 | 0.00 | 0.00 | 0.00 | 0.00 | 1.974 | 0.000 | 0.00 | 10.7 |
| 3.2 | 4.10 | 3.86 | 3.91 | 0.01 | 0.08 | -0.01 | 0.00 | 0.00 | 0.00 | 0.00 | 0.00 | 0.00 | 1.989 | 0.000 | 0.00 | 10.9 |
| 3.3 | 4.17 | 3.92 | 3.98 | 0.01 | 0.08 | -0.01 | 0.00 | 0.00 | 0.00 | 0.00 | 0.00 | 0.00 | 2.006 | 0.000 | 0.00 | 11.2 |
| 3.4 | 4.26 | 3.98 | 4.06 | 0.01 | 0.09 | -0.01 | 0.00 | 0.00 | 0.00 | 0.00 | 0.00 | 0.00 | 2.025 | 0.000 | 0.00 | 11.5 |
| 3.5 | 4.36 | 4.05 | 4.16 | 0.01 | 0.10 | -0.01 | 0.00 | 0.00 | 0.00 | 0.00 | 0.00 | 0.00 | 2.047 | 0.000 | 0.00 | 11.8 |
| 3.6 | 4.49 | 4.14 | 4.28 | 0.01 | 0.11 | -0.01 | 0.00 | 0.00 | 0.00 | 0.00 | 0.00 | 0.00 | 2.075 | 0.000 | 0.00 | 12.2 |
| 3.7 | 4.64 | 4.24 | 4.45 | 0.01 | 0.12 | -0.01 | 0.00 | 0.00 | 0.00 | 0.00 | 0.00 | 0.00 | 2.109 | 0.000 | 0.00 | 12.7 |
| 3.8 | 4.84 | 4.38 | 4.71 | 0.01 | 0.13 | 0.00 | 0.00 | 0.00 | 0.00 | 0.00 | 0.00 | 0.00 | 2.155 | 0.000 | 0.00 | 13.4 |
| 3.9 | 5.14 | 4.56 | 5.29 | 0.00 | 0.17 | 0.02 | 0.00 | 0.00 | 0.00 | 0.00 | 0.00 | 0.00 | 2.235 | 0.000 | 0.00 | 14.5 |
| 4.0 | 5.58 | 4.85 | 5.84 | -0.02 | 0.11 | 0.05 | 0.15 | 0.01 | 2.29 | 0.00 | 0.22 | 0.14 | 2.335 | 0.175 | 7.09 | 16.6 |
| 4.1 | 6.28 | 5.53 | 3.65 | -0.09 | 0.03 | -0.16 | 0.20 | 0.16 | 1.95 | -0.07 | -0.17 | 0.18 | 2.276 | 0.169 | 7.04 | 16.0 |
| 4.2 | 8.84 | 6.29 | 4.34 | 0.19 | 0.58 | -0.41 | 1.25 | 1.66 | 0.99 | -0.44 | -0.03 | -0.11 | 2.561 | 0.254 | 10.81 | 19.1 |
| 4.3 | 2.78 | 4.47 | 4.46 | -0.15 | -0.79 | 0.47 | 4.49 | 2.26 | 1.59 | -0.07 | 0.16 | -0.27 | 2.085 | 0.666 | 29.03 | 17.6 |
| 4.4 | 3.89 | 3.33 | 3.89 | 0.16 | 0.09 | -0.03 | 2.17 | 1.33 | 0.92 | 0.34 | 0.04 | -0.43 | 1.961 | 0.376 | 16.75 | 12.1 |
| 4.5 | 4.80 | 3.73 | 3.67 | 0.08 | 0.36 | 0.17 | 2.87 | 0.31 | 0.41 | 0.10 | 0.12 | 0.03 | 2.038 | 0.294 | 13.43 | 12.8 |
| 4.6 | 1.94 | 4.43 | 4.21 | 0.05 | 0.74 | 0.05 | 1.43 | 0.24 | 0.33 | 0.06 | 0.03 | 0.05 | 1.886 | 0.177 | 8.26 | 10.6 |
| 4.7 | 3.02 | 5.05 | 4.53 | 0.13 | 0.57 | 0.08 | 0.84 | 0.34 | 0.52 | 0.09 | 0.21 | 0.04 | 2.054 | 0.138 | 6.58 | 12.0 |
| 4.8 | 4.37 | 5.70 | 5.13 | 0.13 | 0.68 | -0.15 | 0.67 | 0.75 | 0.61 | 0.21 | 0.36 | 0.24 | 2.256 | 0.150 | 7.31 | 15.0 |
| 4.9 | 4.57 | 4.50 | 5.06 | -0.14 | 0.27 | -0.27 | 1.59 | 2.30 | 1.44 | 0.15 | 0.85 | -0.56 | 2.207 | 0.403 | 20.00 | 15.8 |
| 5.0 | 4.56 | 4.08 | 5.57 | -0.17 | 0.25 | 0.04 | 1.67 | 0.70 | 1.37 | -0.14 | 0.74 | -0.25 | 2.194 | 0.284 | 14.41 | 14.7 |
| 5.1 | 2.28 | 4.95 | 2.53 | 0.04 | -2.31 | 0.43 | 3.25 | 0.84 | 3.13 | -0.03 | 1.74 | -0.17 | 1.910 | 0.629 | 32.53 | 20.1 |
| 5.2 | 4.11 | 5.26 | 4.62 | -0.03 | -0.52 | -0.01 | 1.07 | 1.44 | 1.64 | -0.03 | 0.16 | 0.08 | 2.183 | 0.317 | 16.72 | 14.6 |
| 5.3 | 3.97 | 5.07 | 4.57 | -0.20 | -0.35 | 0.24 | 1.28 | 2.08 | 2.02 | 0.11 | 0.09 | 0.21 | 2.169 | 0.413 | 22.21 | 15.0 |
| 5.4 | 4.97 | 5.31 | 4.95 | -0.10 | -0.25 | -0.05 | 1.37 | 2.24 | 2.31 | -0.09 | 0.09 | 0.22 | 2.294 | 0.431 | 23.57 | 16.9 |
| 5.5 | 4.88 | 5.28 | 4.66 | 0.05 | -0.22 | -0.05 | 2.27 | 2.54 | 2.37 | -0.19 | 0.00 | 0.16 | 2.284 | 0.524 | 29.23 | 17.4 |
| 5.6 | 5.08 | 4.93 | 4.05 | 0.21 | -0.29 | -0.21 | 2.74 | 3.62 | 2.87 | 0.01 | 0.03 | 0.02 | 2.268 | 0.678 | 38.50 | 18.6 |
| 5.7 | 4.07 | 3.66 | 3.92 | -0.23 | -0.37 | 0.05 | 2.96 | 3.00 | 2.98 | 0.20 | 0.03 | -0.02 | 2.096 | 0.711 | 41.08 | 17.0 |
| 5.8 | 4.15 | 3.81 | 3.99 | -0.03 | -0.53 | -0.22 | 3.12 | 3.10 | 2.81 | -0.18 | -0.10 | -0.06 | 2.119 | 0.711 | 41.77 | 17.2 |
| 5.9 | 3.94 | 3.56 | 3.72 | 0.23 | -0.19 | -0.27 | 3.42 | 3.28 | 2.92 | 0.06 | -0.55 | -0.01 | 2.081 | 0.770 | 46.02 | 17.4 |
| 6.0 | 3.19 | 2.97 | 3.13 | 0.33 | 0.30 | -0.26 | 3.34 | 2.78 | 2.88 | 0.00 | -0.01 | -0.08 | 1.925 | 0.780 | 47.40 | 16.0 |
| 6.1 | 3.36 | 3.11 | 3.16 | -0.01 | 0.03 | -0.02 | 2.87 | 2.47 | 2.86 | 0.35 | -0.33 | -0.43 | 1.926 | 0.710 | 43.88 | 15.0 |
| 6.2 | 3.13 | 3.16 | 3.14 | -0.17 | 0.36 | 0.04 | 3.23 | 2.38 | 2.67 | 0.12 | 0.16 | -0.12 | 1.914 | 0.721 | 45.29 | 15.1 |
| 6.3 | 2.46 | 3.52 | 3.24 | -0.12 | 0.37 | 0.07 | 2.87 | 2.48 | 2.82 | -0.05 | 0.21 | -0.02 | 1.894 | 0.719 | 45.90 | 15.0 |
| 6.4 | 2.68 | 3.08 | 3.14 | -0.11 | 0.06 | -0.35 | 2.56 | 2.62 | 3.42 | -0.07 | 0.65 | -0.09 | 1.883 | 0.761 | 49.37 | 15.2 |
| 6.5 | 2.31 | 2.76 | 2.12 | 0.10 | -0.45 | 0.06 | 2.49 | 2.84 | 3.01 | 0.07 | 0.47 | -0.38 | 1.742 | 0.798 | 52.55 | 14.9 |
| 6.6 | 2.96 | 2.75 | 2.81 | 0.00 | -0.53 | 0.13 | 2.25 | 2.14 | 2.52 | -0.06 | 0.39 | -0.30 | 1.802 | 0.640 | 42.79 | 13.1 |
| 6.7 | 2.78 | 2.85 | 2.66 | -0.11 | -0.40 | 0.30 | 1.82 | 1.52 | 2.60 | 0.16 | -0.03 | 0.11 | 1.756 | 0.564 | 38.33 | 11.3 |
| 6.8 | 3.00 | 3.53 | 2.29 | -0.25 | -0.27 | 0.21 | 1.95 | 1.48 | 2.56 | 0.08 | -0.14 | -0.10 | 1.802 | 0.555 | 38.23 | 12.2 |
| 6.9 | 3.21 | 4.19 | 1.71 | -0.08 | 0.08 | 0.18 | 2.11 | 1.73 | 2.13 | -0.15 | -0.14 | 0.18 | 1.825 | 0.545 | 38.09 | 12.5 |
| 7.0 | 3.12 | 3.14 | 1.58 | -0.02 | -0.21 | -0.19 | 2.81 | 3.43 | 2.04 | -0.47 | 0.16 | 0.12 | 1.791 | 0.770 | 54.62 | 14.6 |
| 7.1 | 3.15 | 2.64 | 1.60 | 0.48 | 0.02 | -0.05 | 2.00 | 2.29 | 1.34 | 0.23 | -0.16 | -0.09 | 1.668 | 0.563 | 40.48 | 10.3 |
| 7.2 | 2.92 | 2.83 | 1.92 | -0.14 | 0.04 | 0.03 | 2.56 | 1.82 | 1.22 | 0.48 | 0.24 | 0.01 | 1.692 | 0.552 | 40.31 | 10.4 |
| 7.3 | 2.75 | 3.19 | 2.13 | -0.25 | -0.25 | 0.01 | 2.46 | 1.60 | 0.88 | 0.02 | 0.33 | -0.14 | 1.710 | 0.482 | 35.66 | 9.8 |
| 7.4 | 2.99 | 3.64 | 2.49 | -0.05 | -0.39 | 0.17 | 1.63 | 1.92 | 0.63 | -0.14 | -0.06 | -0.06 | 1.786 | 0.390 | 29.23 | 9.6 |
| 7.5 | 2.80 | 3.18 | 2.67 | -0.01 | -0.10 | 0.01 | 1.92 | 2.37 | 0.65 | 0.02 | -0.24 | 0.18 | 1.761 | 0.467 | 35.53 | 10.4 |
| 7.6 | 2.94 | 2.71 | 3.03 | -0.13 | 0.08 | 0.05 | 1.83 | 1.73 | 0.39 | 0.11 | -0.03 | -0.04 | 1.742 | 0.377 | 29.06 | 9.5 |
| 7.7 | 3.72 | 3.66 | 3.62 | -0.06 | -0.03 | 0.04 | 1.97 | 1.72 | 0.37 | -0.02 | 0.26 | 0.08 | 1.946 | 0.348 | 27.19 | 11.9 |
| 7.8 | 3.48 | 3.88 | 4.15 | 0.26 | -0.37 | -0.12 | 1.87 | 1.86 | 0.53 | -0.26 | 0.05 | 0.12 | 1.992 | 0.357 | 28.20 | 12.6 |
| 7.9 | 3.50 | 4.05 | 4.48 | -0.13 | -0.26 | 0.04 | 2.16 | 2.21 | 0.99 | 0.31 | -0.09 | -0.24 | 2.050 | 0.436 | 34.90 | 13.9 |
| 8.0 | 4.06 | 4.08 | 5.05 | -0.12 | -0.03 | 0.15 | 2.39 | 2.77 | 1.51 | -0.12 | -0.03 | 0.05 | 2.159 | 0.515 | 41.75 | 16.0 |
| 8.1 | 4.47 | 4.33 | 5.49 | 0.11 | -0.34 | 0.33 | 3.41 | 3.12 | 2.78 | -0.19 | 0.24 | -0.28 | 2.286 | 0.679 | 55.77 | 19.0 |
| 8.2 | 2.50 | 4.11 | 4.29 | -0.38 | -0.37 | 0.50 | 3.46 | 2.95 | 3.14 | 0.37 | -0.28 | 0.19 | 2.058 | 0.773 | 64.28 | 17.7 |
| 8.3 | 3.66 | 4.14 | 4.27 | -0.18 | 0.28 | -0.23 | 2.99 | 3.51 | 3.90 | -0.27 | 0.22 | 0.19 | 2.161 | 0.803 | 67.54 | 18.7 |
| 8.4 | 3.83 | 3.57 | 3.21 | 0.29 | -0.56 | 0.13 | 3.34 | 4.53 | 3.31 | 0.06 | -0.24 | 0.29 | 2.082 | 0.895 | 76.21 | 19.1 |
| 8.5 | 2.84 | 2.81 | 2.58 | -0.34 | -0.19 | -0.12 | 4.36 | 3.80 | 2.72 | 0.27 | -0.17 | 0.11 | 1.909 | 0.950 | 81.84 | 18.4 |
| 8.6 | 2.40 | 3.45 | 3.35 | -0.37 | -0.34 | -0.03 | 3.74 | 3.39 | 2.27 | -0.29 | -0.37 | 0.07 | 1.930 | 0.812 | 70.78 | 16.6 |
| 8.7 | 2.48 | 4.07 | 3.84 | -0.10 | -0.22 | -0.22 | 3.02 | 4.34 | 2.47 | -0.50 | -0.24 | 0.04 | 2.028 | 0.808 | 71.29 | 17.4 |
| 8.8 | 2.94 | 2.54 | 3.96 | 0.31 | -0.28 | 0.14 | 3.35 | 5.12 | 3.22 | -0.43 | -0.52 | -0.02 | 2.020 | 0.965 | 86.07 | 19.9 |
| 8.9 | 3.49 | 1.90 | 3.93 | 1.05 | -0.27 | -0.59 | 3.79 | 5.52 | 2.88 | 0.14 | -0.48 | 0.06 | 2.028 | 1.002 | 90.34 | 21.3 |
| 9.0 | 1.88 | 1.14 | 4.06 | -0.01 | 0.03 | -0.15 | 3.80 | 3.53 | 3.54 | 0.39 | -0.77 | -0.02 | 1.827 | 0.991 | 90.42 | 19.5 |
| 9.1 | 2.14 | 1.88 | 3.24 | -0.27 | 0.63 | -0.05 | 3.86 | 3.43 | 4.41 | 0.30 | -0.47 | -0.29 | 1.872 | 1.041 | 96.04 | 20.0 |
| 9.2 | 1.63 | 1.55 | 2.38 | -0.40 | 0.47 | 0.16 | 4.34 | 3.86 | 4.13 | 0.11 | 0.25 | -0.27 | 1.783 | 1.153 | 107.47 | 21.7 |
| 9.3 | 1.28 | 1.13 | 2.43 | -0.20 | -0.11 | 0.46 | 3.55 | 3.73 | 3.43 | -0.43 | -0.13 | 0.31 | 1.663 | 1.073 | 101.11 | 19.7 |
| 9.4 | 1.02 | 0.75 | 2.69 | 0.27 | 0.21 | -0.26 | 3.41 | 3.39 | 3.33 | -0.31 | -0.22 | 0.28 | 1.609 | 1.050 | 100.02 | 19.6 |
| 9.5 | 1.29 | 0.84 | 2.58 | 0.18 | 0.11 | -0.15 | 2.98 | 2.68 | 3.52 | 0.12 | -0.06 | -0.11 | 1.583 | 0.967 | 93.14 | 17.4 |
| 9.6 | 1.15 | 1.29 | 2.58 | -0.03 | 0.11 | 0.04 | 2.86 | 2.43 | 3.72 | 0.13 | -0.14 | 0.00 | 1.598 | 0.939 | 91.41 | 16.5 |
| 9.7 | 1.30 | 1.77 | 2.27 | -0.19 | 0.28 | -0.02 | 2.58 | 2.75 | 3.70 | 0.01 | -0.04 | 0.07 | 1.625 | 0.926 | 91.05 | 16.2 |
| 9.8 | 1.28 | 1.15 | 2.17 | 0.02 | 0.34 | -0.03 | 2.60 | 2.86 | 3.71 | -0.20 | 0.17 | -0.04 | 1.573 | 0.971 | 96.49 | 17.0 |
| 9.9 | 1.48 | 1.34 | 2.23 | 0.01 | 0.07 | -0.07 | 2.44 | 2.46 | 3.49 | -0.07 | 0.23 | 0.12 | 1.573 | 0.889 | 89.18 | 15.0 |
| 10.0 | 1.74 | 1.49 | 2.08 | 0.16 | -0.03 | 0.00 | 2.40 | 2.50 | 3.90 | -0.11 | 0.19 | -0.03 | 1.612 | 0.910 | 92.22 | 15.6 |
| 10.1 | 1.87 | 1.62 | 1.96 | 0.06 | -0.08 | 0.05 | 2.58 | 2.42 | 3.38 | 0.11 | 0.09 | -0.11 | 1.605 | 0.871 | 89.18 | 14.8 |
| 10.2 | 1.67 | 1.54 | 1.97 | -0.01 | -0.10 | 0.13 | 2.76 | 2.44 | 3.80 | -0.08 | -0.03 | 0.20 | 1.611 | 0.931 | 96.24 | 16.0 |
| 10.3 | 1.71 | 1.68 | 1.80 | 0.09 | 0.09 | -0.09 | 2.64 | 2.46 | 3.72 | 0.00 | 0.03 | 0.04 | 1.604 | 0.917 | 95.70 | 15.7 |
| 10.4 | 1.73 | 1.81 | 1.47 | 0.04 | -0.11 | -0.10 | 2.68 | 2.35 | 3.94 | 0.08 | 0.04 | 0.05 | 1.596 | 0.936 | 98.68 | 16.1 |
| 10.5 | 1.75 | 1.85 | 1.24 | -0.01 | 0.01 | -0.17 | 2.77 | 2.55 | 3.87 | 0.19 | -0.03 | -0.04 | 1.593 | 0.962 | 102.36 | 16.7 |
| 10.6 | 1.76 | 2.01 | 0.98 | -0.08 | 0.10 | -0.05 | 2.51 | 2.49 | 3.62 | 0.04 | 0.00 | -0.09 | 1.559 | 0.920 | 98.88 | 15.9 |
| 10.7 | 1.85 | 2.09 | 0.54 | -0.05 | -0.01 | 0.12 | 2.86 | 2.78 | 3.29 | 0.09 | 0.03 | -0.23 | 1.553 | 0.958 | 103.91 | 17.2 |
| 10.8 | 1.94 | 2.13 | 0.99 | -0.15 | 0.01 | 0.14 | 2.98 | 2.89 | 3.02 | -0.02 | 0.08 | 0.10 | 1.597 | 0.929 | 101.67 | 16.4 |
| 10.9 | 1.83 | 1.92 | 1.17 | 0.00 | -0.12 | -0.03 | 3.04 | 3.21 | 2.79 | -0.09 | 0.10 | 0.06 | 1.592 | 0.946 | 104.51 | 16.5 |
| 11.0 | 1.84 | 1.70 | 1.45 | 0.03 | -0.14 | 0.01 | 3.26 | 3.12 | 2.99 | -0.03 | -0.03 | 0.03 | 1.612 | 0.968 | 107.90 | 16.9 |
| 11.1 | 1.32 | 1.60 | 1.06 | -0.01 | -0.03 | -0.02 | 3.15 | 3.12 | 3.09 | 0.03 | -0.01 | -0.07 | 1.536 | 1.016 | 114.27 | 17.7 |
| 11.2 | 1.38 | 1.59 | 1.15 | -0.04 | -0.07 | 0.05 | 3.05 | 2.98 | 2.85 | 0.06 | -0.07 | 0.03 | 1.522 | 0.972 | 110.31 | 16.7 |
| 11.3 | 1.28 | 1.57 | 1.35 | -0.01 | -0.02 | -0.03 | 2.99 | 3.11 | 2.90 | -0.03 | -0.04 | 0.02 | 1.535 | 0.978 | 111.98 | 16.8 |
| 11.4 | 1.52 | 1.74 | 1.36 | -0.05 | -0.04 | -0.09 | 2.87 | 3.09 | 3.08 | -0.01 | -0.01 | 0.01 | 1.569 | 0.960 | 110.89 | 16.6 |
| 11.5 | 1.55 | 1.70 | 1.29 | -0.08 | -0.11 | -0.01 | 3.13 | 3.51 | 3.26 | -0.10 | -0.03 | -0.10 | 1.604 | 1.029 | 119.92 | 18.2 |
| 11.6 | 1.30 | 1.27 | 1.09 | 0.03 | -0.04 | 0.02 | 3.40 | 3.62 | 3.18 | -0.03 | -0.10 | -0.07 | 1.555 | 1.094 | 128.63 | 19.5 |
| 11.7 | 1.04 | 0.93 | 1.06 | -0.04 | 0.02 | 0.17 | 3.34 | 3.53 | 3.24 | -0.09 | -0.09 | -0.06 | 1.504 | 1.119 | 132.75 | 20.0 |
| 11.8 | 0.91 | 0.79 | 0.94 | 0.09 | -0.06 | 0.05 | 3.15 | 3.25 | 3.24 | -0.09 | -0.06 | 0.10 | 1.451 | 1.108 | 132.48 | 19.8 |
| 11.9 | 1.13 | 0.89 | 0.89 | 0.07 | 0.04 | 0.01 | 3.04 | 3.14 | 3.11 | 0.05 | -0.07 | 0.11 | 1.452 | 1.067 | 128.63 | 18.8 |
| 12.0 | 0.93 | 0.81 | 0.84 | -0.02 | -0.09 | -0.06 | 3.32 | 3.17 | 3.19 | -0.02 | -0.04 | 0.11 | 1.449 | 1.113 | 135.41 | 19.9 |
| 12.1 | 0.64 | 0.66 | 0.71 | 0.10 | -0.09 | -0.12 | 3.09 | 3.17 | 3.14 | -0.03 | -0.03 | -0.17 | 1.391 | 1.125 | 137.96 | 20.3 |
| 12.2 | 0.70 | 0.71 | 0.85 | -0.01 | -0.03 | 0.11 | 3.15 | 3.09 | 3.12 | 0.00 | -0.11 | -0.04 | 1.408 | 1.109 | 137.08 | 19.9 |
| 12.3 | 0.62 | 0.73 | 0.52 | 0.05 | -0.07 | 0.02 | 2.91 | 2.86 | 3.16 | 0.01 | -0.15 | 0.00 | 1.353 | 1.100 | 137.13 | 19.8 |
| 12.4 | 0.66 | 0.69 | 0.44 | 0.12 | 0.10 | 0.09 | 2.79 | 3.14 | 3.12 | 0.09 | -0.18 | 0.08 | 1.355 | 1.113 | 139.87 | 20.1 |
| 12.5 | 0.61 | 0.56 | 0.49 | -0.03 | 0.16 | -0.06 | 2.93 | 3.07 | 2.95 | 0.06 | -0.21 | 0.10 | 1.340 | 1.113 | 141.04 | 20.2 |
| 12.6 | 0.59 | 0.50 | 0.51 | -0.04 | 0.19 | 0.08 | 2.80 | 2.98 | 2.82 | -0.01 | -0.05 | -0.09 | 1.313 | 1.091 | 139.27 | 19.7 |
| 12.7 | 0.55 | 0.45 | 0.59 | 0.04 | 0.23 | 0.09 | 3.00 | 2.82 | 2.89 | 0.02 | -0.06 | 0.11 | 1.319 | 1.100 | 141.59 | 20.0 |
| 12.8 | 0.56 | 0.54 | 0.68 | 0.03 | 0.21 | -0.08 | 2.87 | 2.85 | 3.12 | 0.02 | 0.15 | 0.13 | 1.341 | 1.098 | 142.51 | 19.8 |
| 12.9 | 0.63 | 0.45 | 0.58 | 0.03 | 0.21 | -0.16 | 2.98 | 3.05 | 3.17 | 0.10 | 0.24 | -0.03 | 1.354 | 1.133 | 148.15 | 20.8 |
| 13.0 | 0.34 | 0.25 | 0.11 | -0.03 | -0.13 | 0.05 | 3.06 | 3.07 | 3.23 | 0.06 | 0.29 | 0.01 | 1.297 | 1.203 | 158.53 | 22.8 |
| 13.1 | 0.44 | 0.35 | -0.02 | 0.06 | -0.17 | -0.02 | 3.08 | 3.02 | 3.18 | -0.04 | 0.12 | 0.01 | 1.297 | 1.193 | 158.45 | 22.6 |
| 13.2 | 0.48 | 0.20 | -0.09 | -0.09 | -0.09 | -0.06 | 3.02 | 2.85 | 2.95 | 0.16 | -0.12 | -0.01 | 1.254 | 1.172 | 156.85 | 22.4 |
| 13.3 | 0.16 | 0.14 | -0.27 | 0.02 | 0.02 | -0.04 | 3.12 | 3.16 | 3.02 | -0.09 | -0.04 | 0.04 | 1.246 | 1.243 | 167.58 | 24.4 |
| 13.4 | 0.20 | 0.06 | -0.05 | -0.08 | 0.03 | -0.08 | 3.18 | 2.98 | 2.86 | 0.08 | 0.07 | 0.00 | 1.240 | 1.212 | 164.67 | 23.6 |
| 13.5 | -0.06 | -0.05 | -0.20 | -0.04 | -0.06 | -0.02 | 3.13 | 2.83 | 2.62 | -0.09 | -0.06 | -0.05 | 1.174 | 1.218 | 166.68 | 24.4 |
| 13.6 | -0.34 | -0.23 | -0.14 | -0.02 | 0.01 | -0.01 | 3.15 | 3.01 | 2.44 | -0.03 | -0.03 | -0.03 | 1.148 | 1.247 | 171.94 | 25.5 |
| 13.7 | -0.44 | -0.22 | 0.08 | -0.02 | -0.18 | 0.03 | 3.03 | 2.68 | 2.63 | 0.03 | -0.08 | 0.06 | 1.138 | 1.221 | 169.49 | 24.9 |
| 13.8 | -0.57 | -0.47 | -0.24 | -0.05 | 0.09 | 0.00 | 2.64 | 2.71 | 2.75 | -0.05 | -0.15 | -0.07 | 1.074 | 1.257 | 175.80 | 27.0 |
| 13.9 | -0.70 | -0.38 | -0.32 | 0.02 | 0.02 | 0.04 | 2.63 | 2.53 | 2.68 | 0.01 | 0.02 | 0.03 | 1.046 | 1.250 | 176.06 | 27.3 |
| 14.0 | -0.75 | -0.53 | -0.54 | -0.07 | 0.04 | -0.03 | 2.31 | 2.41 | 2.68 | -0.01 | -0.07 | -0.02 | 0.984 | 1.254 | 177.95 | 28.7 |
| 14.5 | -0.49 | -0.54 | -0.60 | 0.00 | -0.01 | 0.01 | 2.00 | 2.06 | 1.97 | -0.06 | 0.01 | 0.02 | 0.877 | 1.146 | 168.43 | 27.5 |
| 15.0 | -0.49 | -0.54 | -0.34 | -0.01 | 0.06 | -0.02 | 1.47 | 1.65 | 1.49 | 0.01 | -0.06 | 0.04 | 0.758 | 1.015 | 154.36 | 26.4 |
| 15.5 | -0.32 | -0.30 | -0.39 | 0.00 | 0.01 | 0.00 | 1.29 | 1.35 | 1.41 | -0.01 | 0.03 | -0.02 | 0.726 | 0.929 | 146.01 | 24.4 |
| 16.0 | -0.29 | -0.23 | -0.20 | -0.06 | -0.02 | -0.01 | 1.17 | 1.32 | 1.34 | 0.03 | 0.06 | 0.05 | 0.727 | 0.876 | 142.14 | 22.5 |
| 16.5 | -0.23 | -0.12 | -0.25 | -0.05 | 0.01 | -0.02 | 1.09 | 1.15 | 1.16 | 0.02 | 0.03 | 0.01 | 0.690 | 0.821 | 137.28 | 21.9 |
| 17.0 | -0.16 | -0.16 | -0.22 | -0.04 | -0.02 | 0.02 | 1.04 | 1.02 | 1.01 | 0.03 | -0.01 | 0.01 | 0.656 | 0.780 | 134.46 | 21.7 |
| 17.5 | -0.09 | -0.20 | -0.11 | 0.02 | 0.02 | -0.02 | 0.88 | 0.95 | 0.90 | -0.02 | -0.01 | 0.00 | 0.627 | 0.726 | 128.75 | 20.9 |
| 18.0 | -0.07 | -0.10 | -0.09 | 0.00 | 0.00 | 0.01 | 0.82 | 0.86 | 0.77 | 0.00 | 0.02 | 0.01 | 0.606 | 0.674 | 122.88 | 20.1 |
| 18.5 | 0.00 | -0.04 | -0.02 | 0.00 | -0.01 | -0.01 | 0.75 | 0.77 | 0.77 | -0.01 | -0.01 | 0.01 | 0.610 | 0.626 | 117.46 | 18.2 |
| 19.0 | 0.00 | -0.01 | 0.05 | 0.00 | 0.01 | -0.01 | 0.76 | 0.77 | 0.67 | 0.01 | -0.01 | 0.02 | 0.610 | 0.599 | 115.35 | 17.3 |
| 19.5 | 0.03 | -0.03 | 0.02 | 0.00 | -0.01 | 0.00 | 0.63 | 0.61 | 0.61 | 0.00 | 0.02 | -0.02 | 0.559 | 0.554 | 109.41 | 18.3 |
| 20.0 | 0.09 | 0.08 | 0.12 | 0.01 | -0.03 | 0.01 | 0.51 | 0.50 | 0.54 | 0.01 | -0.02 | -0.01 | 0.558 | 0.462 | 93.75 | 15.6 |
| 20.5 | 0.16 | 0.17 | 0.16 | 0.00 | 0.00 | 0.00 | 0.47 | 0.51 | 0.48 | 0.00 | 0.00 | 0.01 | 0.584 | 0.419 | 87.02 | 13.0 |
| 21.0 | 0.26 | 0.25 | 0.29 | 0.00 | 0.01 | 0.00 | 0.47 | 0.46 | 0.48 | 0.00 | -0.01 | -0.01 | 0.635 | 0.371 | 78.99 | 9.7 |
| 21.5 | 0.26 | 0.24 | 0.19 | 0.00 | 0.01 | 0.01 | 0.52 | 0.54 | 0.60 | 0.00 | 0.00 | 0.00 | 0.643 | 0.429 | 93.51 | 10.8 |
| 22.0 | 0.27 | 0.26 | 0.16 | 0.00 | 0.02 | -0.01 | 0.52 | 0.54 | 0.50 | 0.00 | 0.00 | -0.01 | 0.630 | 0.410 | 91.52 | 11.0 |
| 22.5 | 0.21 | 0.19 | 0.20 | 0.01 | 0.00 | 0.00 | 0.48 | 0.47 | 0.41 | 0.01 | 0.01 | 0.01 | 0.589 | 0.385 | 87.68 | 11.9 |
| 23.0 | 0.18 | 0.14 | 0.21 | -0.02 | 0.01 | 0.00 | 0.43 | 0.40 | 0.38 | 0.01 | -0.01 | 0.01 | 0.555 | 0.363 | 84.52 | 13.0 |
| 23.5 | 0.18 | 0.18 | 0.24 | 0.00 | 0.00 | 0.00 | 0.31 | 0.30 | 0.34 | 0.01 | 0.01 | -0.01 | 0.535 | 0.294 | 70.06 | 12.5 |
| 24.0 | 0.24 | 0.25 | 0.26 | 0.00 | 0.00 | 0.00 | 0.25 | 0.24 | 0.27 | 0.00 | 0.00 | 0.00 | 0.553 | 0.229 | 55.78 | 10.3 |
| 24.5 | 0.28 | 0.29 | 0.28 | 0.00 | 0.00 | 0.00 | 0.22 | 0.22 | 0.24 | 0.00 | 0.00 | 0.00 | 0.568 | 0.199 | 49.47 | 9.1 |
| 25.0 | 0.33 | 0.32 | 0.31 | 0.00 | 0.00 | 0.00 | 0.20 | 0.20 | 0.22 | 0.00 | 0.00 | 0.00 | 0.591 | 0.175 | 44.40 | 7.7 |

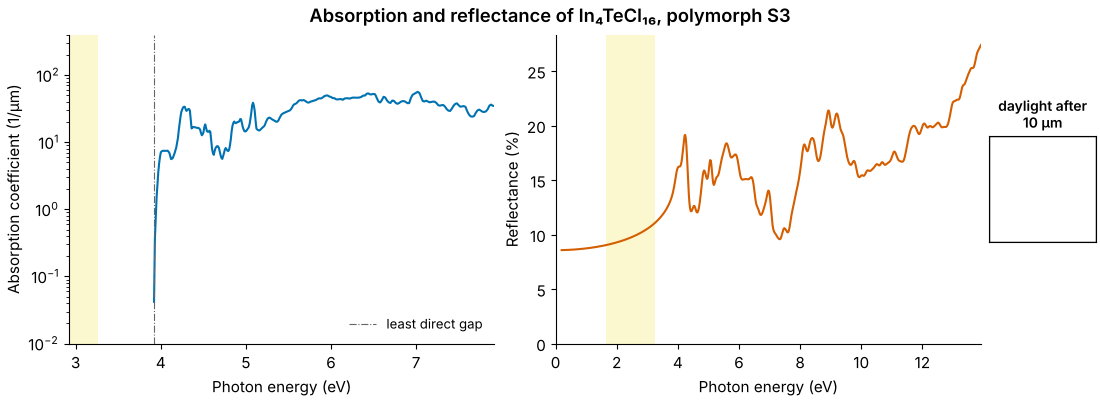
The absorption coefficient of the mean permittivity (left), and the reflectance face on as a mean over polarisations, smoothed by 0.05 eV (middle), moved up by 0.57 eV to HSE06's gap. Yellow marks the visible range. The square is the colour of daylight after 10 µm of the crystal, with no loss to reflection.

Daylight that has passed 10 µm of the crystal has the CIELAB coordinates L* 100, a* 0, b* 0, which is colourless. With no shift it has L* 100, a* 0, b* 0, which is colourless. Daylight and the eye are the CIE's standards, D65 and the observer of 1931. Excitons, which are left out, absorb below the gap, and so could colour it.

These are the most prominent peaks of the mean ε₂ between bands below 14 eV, after smoothing by 0.1 eV. The shares are those of the transitions within 0.25 eV of each, by the shells on which they start and end.

| Energy (eV) | ε₂ | Largest shares |
| --- | --- | --- |
| 4.30 | 2.13 | Cl p → Te p 33%, Cl p → Cl p 24% and Cl p → In s 11% |
| 5.88 | 3.09 | Cl p → In s 35%, Cl p → Cl p 29% and Cl p → Te p 25% |
| 8.92 | 3.91 | Cl p → In p 49%, Cl p → Cl p 16% and Cl p → Cl s 11% |
| 11.62 | 3.36 | Cl p → Cl p 28%, Cl p → In p 28% and Cl p → In d 17% |

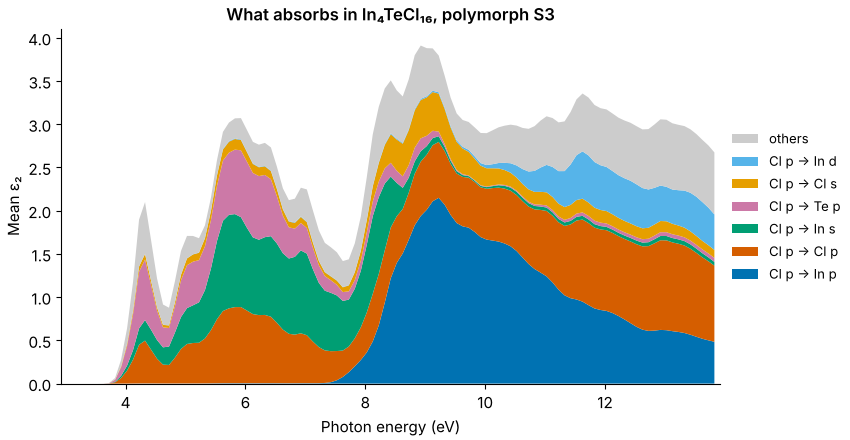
The mean ε₂, moved up by 0.57 eV to HSE06's gap, smoothed by 0.1 eV and split by the shells on which its transitions start and end. The shares are those at the coarser mesh's points, by the states' weights in the atoms' spheres.

#### Energy loss and films

A fast electron loses energy in proportion to −Im(1/ε), which peaks at a plasmon, where ε₁ passes through zero. A peak at which ε₁ stays far from zero comes from transitions between bands, and the main plasmon can lie above the range shown. Local fields, which are left out, move such peaks, and transitions above 30 eV count here only by their static part. The curve is highest near the end of its range, and isn't reliable there, since local fields can damp such a rise strongly and the calculated bands are running out.

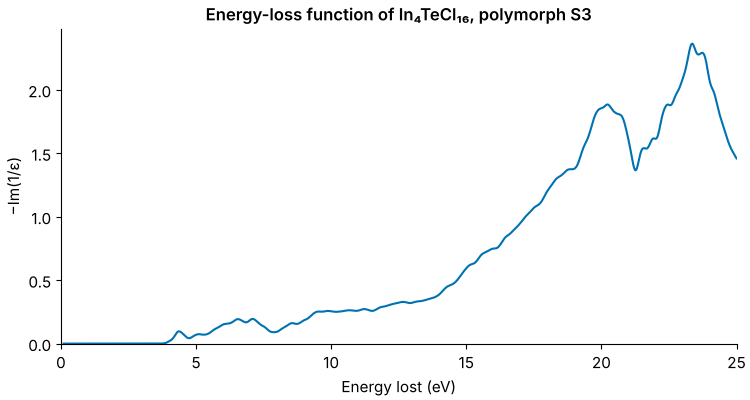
The loss function of the mean permittivity, as fast electrons would see it at small angles, moved up by 0.57 eV to HSE06's gap, smoothed by 0.1 eV.

| Peak (eV) | −Im(1/ε) | ε₁ there | ε₂ there |
| --- | --- | --- | --- |
| 20.22 | 1.88 | 0.11 | 0.49 |
| 23.36 | 2.36 | 0.16 | 0.32 |

A free-standing film of thickness d passes the share |(1 − r²) e^(iδ) / (1 − r² e^(2iδ))|² of the light, with r = (√ε − 1)/(√ε + 1) and δ = 2π √ε d/λ. The table gives it in %, for the mean permittivity.

| Wavelength (nm) | 50 nm | 200 nm | 1000 nm |
| --- | --- | --- | --- |
| 193 | 6.1 | 0.0 | 0.0 |
| 248 | 41.1 | 4.1 | 0.0 |
| 355 | 63.6 | 71.1 | 62.4 |
| 405 | 65.3 | 98.4 | 76.0 |
| 486 | 69.8 | 68.6 | 93.5 |
| 589 | 75.5 | 78.8 | 71.2 |
| 656 | 78.6 | 92.5 | 77.6 |
| 1064 | 89.8 | 77.8 | 70.6 |
| 1550 | 94.8 | 70.8 | 74.2 |
| 2500 | 97.9 | 79.3 | 71.1 |

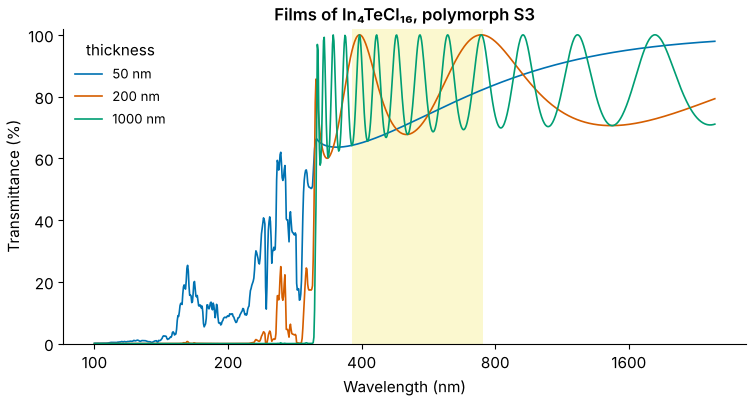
The transmittance of free-standing films of fine grains, with their interference fringes, moved up by 0.57 eV to HSE06's gap. Yellow marks the visible range.

#### Refractive index

Under the gap the principal indices are the roots of the tensor's eigenvalues, and the birefringence is the greatest less the least. The lattice's part, which lowers the index in the infrared, is left out.

| Wavelength (nm) | Least | Middle | Greatest | Mean | Birefringence |
| --- | --- | --- | --- | --- | --- |
| 355 | 2.011 | 2.028 | 2.096 | 2.045 | 0.085 |
| 405 | 1.945 | 1.952 | 2.008 | 1.968 | 0.063 |
| 486 | 1.894 | 1.900 | 1.947 | 1.914 | 0.052 |
| 589 | 1.864 | 1.871 | 1.911 | 1.882 | 0.047 |
| 656 | 1.853 | 1.860 | 1.898 | 1.870 | 0.045 |
| 1064 | 1.827 | 1.834 | 1.868 | 1.843 | 0.041 |
| 1550 | 1.819 | 1.826 | 1.859 | 1.835 | 0.040 |
| 2500 | 1.815 | 1.822 | 1.854 | 1.830 | 0.039 |
| 5000 | 1.813 | 1.820 | 1.852 | 1.828 | 0.039 |

The Abbe number is (n₅₈₉ − 1)/(n₄₈₆ − n₆₅₆) = 0.8822/0.04344 = 20. Infrared phonons and excitons, which are missing, would both lower it.

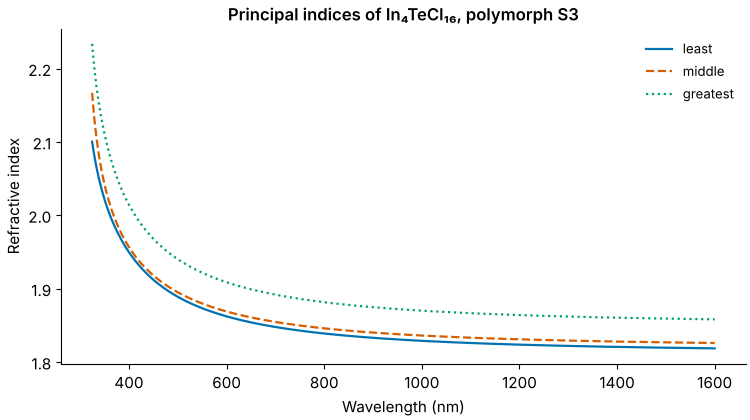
The three principal refractive indices where the crystal doesn't absorb by direct transitions, moved up by 0.57 eV to HSE06's gap. The lattice's part is left out.

Up to 2.94 eV the mean permittivity fits Sellmeier's form n² = 2.1735 + 1.1674 λ²/(λ² − 0.05122), with λ in µm, and misses by 4.1e-04 as a root mean square. From it come the group index, n − λ dn/dλ, and the dispersion of the group velocity, λ³/(2πc²) d²n/dλ². The lattice's part, which turns the dispersion negative in the infrared, is left out.

| Wavelength (nm) | Index | Group index | Dispersion (fs²/mm) |
| --- | --- | --- | --- |
| 486 | 1.914 | 2.130 | 741 |
| 589 | 1.882 | 2.008 | 477 |
| 656 | 1.870 | 1.966 | 388 |
| 1064 | 1.843 | 1.874 | 188 |
| 1550 | 1.835 | 1.849 | 120 |
| 2500 | 1.830 | 1.836 | 71 |

#### Excitons

The gap is indirect, so this is the exciton between the two band edges, and not the one that light makes directly. The band structure's run gave the edges' curvatures along x, y and z, as inverse masses in units of the free electron's: 0.189, 0.063, 0.073 for holes and 1.008, 0.735, 0.682 for electrons. Their means are 0.108 and 0.808, so the reduced mass is μ = 1/(0.108 + 0.808) = 1.091. With the electronic permittivity ε = 3.34, the hydrogen model binds an exciton by 13.606 eV × μ/ε² = 1330 meV, at a radius of 0.529 Å × ε/μ = 1.6 Å. That radius is under 8 Å, the least at which the model is trusted here, so the number only says that the exciton is tightly bound.

#### As a solar absorber

A film of thickness d with a mirror behind it absorbs the share 1 − exp(−2αd) of each energy in the standard spectrum AM1.5G (ASTM G173, 1000 W/m²), which gives its short-circuit current J. Its dark current is taken as the emission of a perfect absorber with its gap of 3.9125 eV, without spin–orbit coupling, at 300 K: J₀ = 2πq (kT)³ (x² + 2x + 2) exp(−x)/(h³c²) = 1.19e-59 mA/cm², with q the electron's charge and x the gap over kT. So a weak edge lowers the current, and isn't allowed to raise the open-circuit voltage, V = kT ln(J/J₀ + 1)/q. The efficiency is the greatest power on the diode's curve, J × V × the fill factor, over the sunlight's. All the sunlight above the gap would give 0.0 mA/cm² and 0.1%, which is Shockley and Queisser's limit. Defects, reflection and transport are left out.

| Thickness (nm) | J (mA/cm²) | Share of the light above the gap (%) | V (V) | Fill factor | Efficiency (%) |
| --- | --- | --- | --- | --- | --- |
| 50 | 0.01 | 23 | 3.373 | 0.955 | 0.0 |
| 100 | 0.01 | 37 | 3.385 | 0.955 | 0.0 |
| 200 | 0.01 | 52 | 3.394 | 0.956 | 0.0 |
| 500 | 0.02 | 67 | 3.401 | 0.956 | 0.1 |
| 1000 | 0.02 | 75 | 3.404 | 0.956 | 0.1 |
| 2000 | 0.02 | 81 | 3.405 | 0.956 | 0.1 |
| 5000 | 0.02 | 85 | 3.407 | 0.956 | 0.1 |

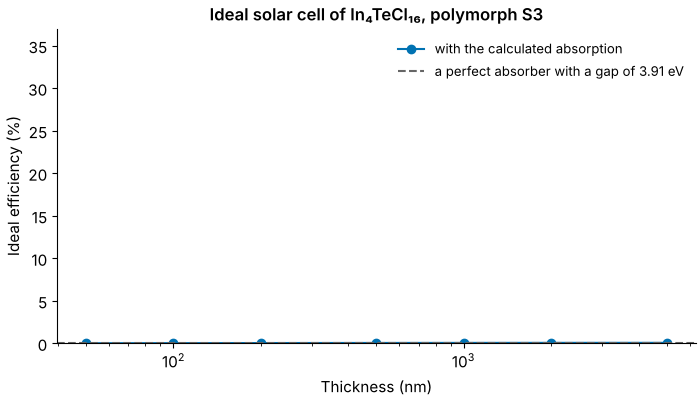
An ideal solar cell's efficiency against the film's thickness, with two passes of the light and a perfect absorber's dark current.

#### Error bars

Each value was found again from the coarser mesh's spectrum, and with the gap raised by its own error bar. Its error bar is the root of the sum of the two changes' squares. That covers the sampling of the Brillouin zone alone, and not along a₂ and a₃, where both meshes have the same count. The last column has each value with r²SCAN+rVV10's own gap, and so shows how much it hangs on the functional. Neither covers excitons, local fields or the lattice's motion.

|  | Finer mesh | Coarser mesh | Gap raised by its error bar | ± | With no shift |
| --- | --- | --- | --- | --- | --- |
| Mean electronic permittivity after the shift | 3.340 | 3.354 | 3.340 | 0.013 | 3.516 |
| Least principal permittivity | 3.284 | 3.291 | 3.284 | 0.006 | 3.453 |
| Greatest principal permittivity | 3.426 | 3.458 | 3.425 | 0.032 | 3.615 |
| Mean index at 589 nm | 1.8822 | 1.8863 | 1.8820 | 0.0041 | 1.9507 |
| Birefringence at 589 nm without local fields | 0.0469 | 0.0555 | 0.0468 | 0.0086 | 0.0559 |
| Abbe number | 20.3 | 20.2 | 20.3 | 0.1 | 14.3 |
| Energy at which absorption first reaches 1 per µm (eV) | 3.945 | 3.949 | 3.946 | 0.004 | 3.374 |
| Absorption 0.5 eV above the least direct gap (1/µm) | 16.41 | 16.31 | 16.43 | 0.11 | 14.14 |
| Absorption 1 eV above the least direct gap (1/µm) | 20.25 | 23.47 | 20.13 | 3.22 | 17.97 |
| Ideal solar efficiency of a 500 nm film (%) | 0.05 | 0.05 | 0.05 | 0.00 | 1.85 |
| Ideal solar efficiency of a 2 µm film (%) | 0.06 | 0.06 | 0.06 | 0.00 | 1.95 |
| Solar limit of a perfect absorber with the same gap (%) | 0.08 | 0.08 | 0.08 | 0.00 | 2.06 |
| Reflectance at 589 nm (%) | 9.37 | 9.43 | 9.37 | 0.06 | 10.38 |

The error bar of HSE06's gaps is the 0.0016 eV between its two meshes, and covers the mesh alone.

#### Limits

The shift rests on HSE06. Another hybrid can give another gap, which the error bars don't cover.

The exciton's radius is too small for the hydrogen model, so its binding is only a rough size.

Local fields differ between the axes, so they can change the birefringence by far more than its error bar here. A self-consistent response to a field includes them, and this spectrum doesn't.



Further known sources of error: the limited number of empty bands.

## Carrier masses of In4TeCl16 (S3)

The bands are VASP's, in r²SCAN, with a Hubbard U where the polymorph has one.

The values are those of state S3, which stands for the polymorph.

### The bands

The cell, in Å, is the one relaxed in r²SCAN+rVV10, with 42 atoms. Tensors below are in its Cartesian frame, directions in square brackets are the nearest short multiples of its vectors, within 8°, and k-points are fractions of its reciprocal vectors.

```
    6.4132     0.0031     0.0027
   -0.0135    11.1745     0.0004
   -2.2923    -0.0153    17.6466
```

The density was found in r²SCAN without spin–orbit coupling, in VASP, with plane waves to 500 eV on a 4×3×2 mesh. rVV10, which serves the forces, is left out.

VASP printed these iterations, with the energy, its change and the residuals:

```
       N       E                     dE             d eps       ncg     rms          rms(c)
DAV:   1    -0.476190464728E+03   -0.47619E+03   -0.94760E+00  9928   0.216E+01    0.588E+00
DAV:   2    -0.476094810297E+03    0.95654E-01   -0.87595E-01 10984   0.122E+01    0.796E+00
DAV:   3    -0.476116514519E+03   -0.21704E-01   -0.85652E-02 11384   0.296E+00    0.905E+00
DAV:   4    -0.476081223538E+03    0.35291E-01   -0.18227E-01  9824   0.256E+00    0.426E+00
DAV:   5    -0.476086991278E+03   -0.57677E-02   -0.69265E-02 10144   0.251E+00    0.187E+00
DAV:   6    -0.476087755877E+03   -0.76460E-03   -0.91636E-03 11608   0.826E-01    0.184E+00
DAV:   7    -0.476087543004E+03    0.21287E-03   -0.53798E-04  6680   0.308E-01    0.178E+00
DAV:   8    -0.476088537952E+03   -0.99495E-03   -0.19902E-04  4696   0.406E-01    0.191E+00
DAV:   9    -0.476092220265E+03   -0.36823E-02   -0.66259E-02 10792   0.400E+00    0.148E+00
DAV:  10    -0.476089045315E+03    0.31750E-02   -0.16895E-02 10896   0.112E+00    0.128E+00
DAV:  11    -0.476089388229E+03   -0.34291E-03   -0.65445E-04  6448   0.271E-01    0.128E+00
DAV:  12    -0.476089307814E+03    0.80416E-04   -0.88690E-05  4392   0.122E-01    0.127E+00
DAV:  13    -0.476089197128E+03    0.11069E-03   -0.62974E-05  3920   0.203E-01    0.125E+00
DAV:  14    -0.476088205666E+03    0.99146E-03   -0.66566E-04  6072   0.260E-01    0.109E+00
DAV:  15    -0.476086436996E+03    0.17687E-02   -0.37494E-03  9816   0.570E-01    0.707E-01
DAV:  16    -0.476086215599E+03    0.22140E-03   -0.27160E-03  8824   0.327E-01    0.561E-01
DAV:  17    -0.476086131942E+03    0.83657E-04   -0.62759E-04  5240   0.335E-01    0.513E-01
DAV:  18    -0.476086086894E+03    0.45048E-04   -0.11661E-04  4144   0.228E-01    0.457E-01
DAV:  19    -0.476086022837E+03    0.64057E-04   -0.89470E-04  6736   0.967E-01    0.276E-01
DAV:  20    -0.476085968699E+03    0.54138E-04   -0.23573E-04  4880   0.221E-01    0.239E-01
DAV:  21    -0.476085940144E+03    0.28555E-04   -0.88611E-05  3920   0.252E-01    0.249E-01
DAV:  22    -0.476085886209E+03    0.53935E-04   -0.20788E-04  4560   0.356E-01    0.223E-01
DAV:  23    -0.476085945758E+03   -0.59549E-04   -0.12775E-04  4144   0.329E-01    0.173E-01
DAV:  24    -0.476085974830E+03   -0.29072E-04   -0.13436E-04  4096   0.316E-01    0.119E-01
DAV:  25    -0.476086012827E+03   -0.37998E-04   -0.27141E-04  4600   0.274E-01    0.955E-02
DAV:  26    -0.476086006880E+03    0.59469E-05   -0.98908E-05  3936   0.273E-01    0.801E-02
DAV:  27    -0.476086002751E+03    0.41295E-05   -0.72127E-05  3896   0.117E-01
   1 F= -.47608600E+03 E0= -.47608600E+03  d E =-.271973E-22
```

Transport needs the bands' slopes within a few kT of each edge, which a uniform mesh smooths over where a valley is narrow. So the levels were found on a 6×4×4 mesh. No band bends sharply enough near an edge to need a finer spacing there. The mesh has 52 distinct k-points. 21 valence and 14 conduction bands come within 1.2 eV of the edges, and BoltzTraP2 fitted each by a Fourier series that reaches 130 Å in real space. The density, the levels and the fit took 8933 s on 16 CPUs (AMD EPYC).

These are the levels in eV that VASP returned at those k-points, beginning with the nearest to either edge. V1 is the highest valence level and C1 the lowest conduction level.

| k | V3 | V2 | V1 | C1 | C2 | C3 |
| --- | --- | --- | --- | --- | --- | --- |
| (0, 0, 0.5) | −0.8340 | −0.2846 | −0.0263 | 3.3373 | 3.5512 | 3.6242 |
| (0, 0.5, 0.5) | −0.8282 | −0.2841 | −0.0180 | 3.3970 | 3.6232 | 3.6575 |
| (0, 0.5, 0.25) | −0.8092 | −0.2845 | −0.0200 | 3.3993 | 3.6203 | 3.6390 |
| (0, 0.5, 0) | −0.7928 | −0.2848 | −0.0219 | 3.4017 | 3.6096 | 3.6366 |
| (0, 0.25, 0.5) | −0.8308 | −0.2844 | −0.0221 | 3.3728 | 3.6087 | 3.6257 |
| (0, 0.25, 0.25) | −0.8103 | −0.2845 | −0.0254 | 3.3813 | 3.5745 | 3.6220 |
| (0, 0.25, −0.25) | −0.8113 | −0.2846 | −0.0256 | 3.3830 | 3.5713 | 3.6294 |
| (0, 0.25, 0) | −0.7926 | −0.2847 | −0.0290 | 3.3935 | 3.5441 | 3.6243 |
| (0, 0, 0.25) | −0.8130 | −0.2846 | −0.0315 | 3.3556 | 3.5145 | 3.6178 |
| (0, 0, 0) | −0.7926 | −0.2846 | −0.0368 | 3.3845 | 3.4698 | 3.6125 |
| (0.167, 0.5, 0.5) | −0.8241 | −0.2996 | −0.0412 | 3.4385 | 3.6072 | 3.6403 |
| (0.167, 0.5, 0.25) | −0.8076 | −0.2991 | −0.0422 | 3.4387 | 3.5951 | 3.6320 |
| (0.167, 0.5, −0.25) | −0.8215 | −0.2996 | −0.0422 | 3.4397 | 3.6081 | 3.6420 |
| (0.167, 0.5, 0) | −0.8048 | −0.2991 | −0.0432 | 3.4399 | 3.5957 | 3.6334 |
| (0.167, 0.25, 0.5) | −0.8250 | −0.2998 | −0.0438 | 3.4261 | 3.6165 | 3.6356 |
| (0.167, −0.25, 0.5) | −0.8234 | −0.2995 | −0.0442 | 3.4256 | 3.6138 | 3.6407 |
| (0.167, 0.25, 0.25) | −0.8091 | −0.2993 | −0.0446 | 3.4290 | 3.5982 | 3.6199 |
| (0.167, −0.25, 0.25) | −0.8103 | −0.2991 | −0.0452 | 3.4300 | 3.5932 | 3.6430 |
| (0.167, 0.25, −0.25) | −0.8212 | −0.3000 | −0.0461 | 3.4305 | 3.6070 | 3.6163 |
| (0.167, −0.25, −0.25) | −0.8195 | −0.2995 | −0.0466 | 3.4290 | 3.5977 | 3.6380 |
| (0.167, 0, 0.5) | −0.8249 | −0.2998 | −0.0470 | 3.4088 | 3.6150 | 3.6362 |
| (0.167, 0.25, 0) | −0.8048 | −0.2994 | −0.0470 | 3.4340 | 3.5839 | 3.6125 |
| (0.167, −0.25, 0) | −0.8058 | −0.2991 | −0.0476 | 3.4340 | 3.5786 | 3.6414 |
| (0.167, 0, 0.25) | −0.8124 | −0.2993 | −0.0477 | 3.4181 | 3.5898 | 3.6329 |
| (0.167, 0, −0.25) | −0.8196 | −0.2999 | −0.0509 | 3.4160 | 3.5730 | 3.6245 |
| (0.167, 0, 0) | −0.8060 | −0.2994 | −0.0516 | 3.4275 | 3.5529 | 3.6237 |
| (0.333, 0.5, −0.25) | −0.8376 | −0.3144 | −0.1307 | 3.4777 | 3.5503 | 3.6743 |
| (0.333, 0.5, 0) | −0.8277 | −0.3139 | −0.1309 | 3.4789 | 3.5502 | 3.6674 |
| (0.333, 0.5, 0.5) | −0.8435 | −0.3150 | −0.1313 | 3.4771 | 3.5445 | 3.6822 |
| (0.333, 0.5, 0.25) | −0.8329 | −0.3144 | −0.1314 | 3.4783 | 3.5445 | 3.6761 |
| (0.333, 0.25, 0) | −0.8344 | −0.3144 | −0.1320 | 3.4780 | 3.5500 | 3.6628 |
| (0.333, 0.25, 0.25) | −0.8391 | −0.3150 | −0.1321 | 3.4782 | 3.5478 | 3.6764 |
| (0.333, 0.25, −0.25) | −0.8390 | −0.3151 | −0.1322 | 3.4763 | 3.5542 | 3.6648 |
| (0.333, 0.25, 0.5) | −0.8448 | −0.3157 | −0.1323 | 3.4765 | 3.5519 | 3.6792 |
| (0.333, −0.25, 0) | −0.8353 | −0.3142 | −0.1328 | 3.4765 | 3.5577 | 3.6719 |
| (0.333, −0.25, 0.25) | −0.8387 | −0.3144 | −0.1328 | 3.4768 | 3.5561 | 3.6772 |
| (0.333, −0.25, 0.5) | −0.8426 | −0.3149 | −0.1332 | 3.4760 | 3.5549 | 3.6777 |
| (0.333, −0.25, −0.25) | −0.8387 | −0.3147 | −0.1332 | 3.4757 | 3.5565 | 3.6728 |
| (0.333, 0, 0.25) | −0.8477 | −0.3149 | −0.1336 | 3.4760 | 3.5610 | 3.6785 |
| (0.333, 0, 0) | −0.8428 | −0.3147 | −0.1340 | 3.4749 | 3.5594 | 3.6670 |
| (0.333, 0, 0.5) | −0.8449 | −0.3156 | −0.1344 | 3.4744 | 3.5624 | 3.6769 |
| (0.333, 0, −0.25) | −0.8397 | −0.3155 | −0.1348 | 3.4732 | 3.5607 | 3.6657 |
| (0.5, 0.5, 0.5) | −0.8636 | −0.2646 | −0.2449 | 3.4758 | 3.5210 | 3.6805 |
| (0.5, 0.5, 0.25) | −0.8594 | −0.2641 | −0.2446 | 3.4790 | 3.5239 | 3.6713 |
| (0.5, 0.25, 0.5) | −0.8633 | −0.2661 | −0.2450 | 3.4821 | 3.5259 | 3.6825 |
| (0.5, 0.25, −0.25) | −0.8619 | −0.2652 | −0.2446 | 3.4823 | 3.5283 | 3.6752 |
| (0.5, 0.5, 0) | −0.8552 | −0.2636 | −0.2442 | 3.4824 | 3.5269 | 3.6680 |
| (0.5, 0.25, 0.25) | −0.8636 | −0.2661 | −0.2443 | 3.4847 | 3.5240 | 3.6864 |
| (0.5, 0.25, 0) | −0.8633 | −0.2652 | −0.2439 | 3.4850 | 3.5263 | 3.6790 |
| (0.5, 0, 0) | −0.8712 | −0.2668 | −0.2436 | 3.4875 | 3.5268 | 3.6868 |
| (0.5, 0, 0.25) | −0.8666 | −0.2672 | −0.2443 | 3.4876 | 3.5283 | 3.6880 |
| (0.5, 0, 0.5) | −0.8638 | −0.2677 | −0.2451 | 3.4877 | 3.5299 | 3.6894 |

BoltzTraP2 returned −0.0180 eV for the valence band's top and 3.3374 eV for the conduction band's bottom. Their difference is a gap of 3.355 eV, against 3.338 eV in the run that relaxed the cell, which had rVV10 and other settings. A semilocal gap is too narrow, and a hybrid functional widens it by mixing in exact exchange. In separate runs in our DFT code, the dielectric-dependent hybrid of r²SCAN made this state's gap 1.955 eV wider than r²SCAN did, so for transport the two sides were moved that much further apart. That matters only for carriers that heat excites across it, and leaves the masses as they are.

A series can swing between its points, so 32 further k-points beside the edges were calculated and kept out of the fit:

| k | V1 calculated | V1 fitted | C1 calculated | C1 fitted |
| --- | --- | --- | --- | --- |
| (0.005, −0.018, 0.239) | −0.0317 | −0.0318 | 3.3573 | 3.3575 |
| (−0.026, −0.013, 0.278) | −0.0312 | −0.0315 | 3.3548 | 3.3550 |
| (−0.016, 0.048, 0.179) | −0.0337 | −0.0337 | 3.3678 | 3.3686 |
| (−0.068, 0.088, 0.307) | −0.0321 | −0.0331 | 3.3679 | 3.3690 |
| (0.005, −0.018, 0.489) | −0.0263 | −0.0263 | 3.3377 | 3.3377 |
| (−0.026, −0.013, −0.472) | −0.0266 | −0.0269 | 3.3400 | 3.3404 |
| (−0.016, 0.048, 0.429) | −0.0268 | −0.0270 | 3.3416 | 3.3418 |
| (−0.068, 0.088, −0.443) | −0.0284 | −0.0297 | 3.3587 | 3.3605 |
| (0.005, 0.232, 0.239) | −0.0263 | −0.0262 | 3.3795 | 3.3797 |
| (−0.026, 0.237, 0.278) | −0.0259 | −0.0261 | 3.3798 | 3.3797 |
| (−0.016, 0.298, 0.179) | −0.0253 | −0.0254 | 3.3914 | 3.3914 |
| (−0.068, 0.338, 0.307) | −0.0248 | −0.0260 | 3.3995 | 3.3992 |
| (0.005, 0.232, 0.489) | −0.0225 | −0.0226 | 3.3694 | 3.3696 |
| (−0.026, 0.237, −0.472) | −0.0229 | −0.0232 | 3.3723 | 3.3725 |
| (−0.016, 0.298, 0.429) | −0.0213 | −0.0215 | 3.3821 | 3.3817 |
| (−0.068, 0.338, −0.443) | −0.0232 | −0.0244 | 3.3965 | 3.3967 |
| (0.005, 0.232, −0.261) | −0.0260 | −0.0260 | 3.3800 | 3.3800 |
| (−0.026, 0.237, −0.222) | −0.0269 | −0.0270 | 3.3842 | 3.3845 |
| (−0.016, 0.298, −0.321) | −0.0227 | −0.0228 | 3.3858 | 3.3859 |
| (−0.068, 0.338, −0.193) | −0.0262 | −0.0272 | 3.4023 | 3.4031 |
| (0.005, 0.482, −0.011) | −0.0220 | −0.0220 | 3.4017 | 3.4017 |
| (−0.026, 0.487, 0.028) | −0.0223 | −0.0225 | 3.4028 | 3.4030 |
| (−0.016, −0.452, −0.071) | −0.0222 | −0.0222 | 3.4013 | 3.4016 |
| (−0.068, −0.412, 0.057) | −0.0256 | −0.0267 | 3.4083 | 3.4090 |
| (0.005, 0.482, 0.239) | −0.0201 | −0.0202 | 3.3993 | 3.3993 |
| (−0.026, 0.487, 0.278) | −0.0201 | −0.0204 | 3.4003 | 3.4002 |
| (−0.016, −0.452, 0.179) | −0.0212 | −0.0214 | 3.4006 | 3.4007 |
| (−0.068, −0.412, 0.307) | −0.0231 | −0.0244 | 3.4054 | 3.4055 |
| (0.005, 0.482, 0.489) | −0.0181 | −0.0181 | 3.3970 | 3.3969 |
| (−0.026, 0.487, −0.472) | −0.0185 | −0.0187 | 3.3983 | 3.3983 |
| (−0.016, −0.452, 0.429) | −0.0186 | −0.0187 | 3.3971 | 3.3970 |
| (−0.068, −0.412, −0.443) | −0.0219 | −0.0230 | 3.4026 | 3.4029 |

Over all the bands, weighted by how near each level is to its edge, the root mean square miss is 1.8 meV. The series doesn't overshoot the calculated edges.

### Valleys and band edges

A valley is a minimum of a band's distance from the gap. Minima with a barrier of under 15 meV between them count as one valley, which is placed at a point of symmetry if it holds one, and its depth is that of its lowest point. These lie within 0.3 eV of their edge. Copies are those that symmetry makes, less any that are joined in that way, and more copies or bands hold more carriers at the same energy.

| Carriers | k | Depth (eV) | Copies | Bands |
| --- | --- | --- | --- | --- |
| holes | (0, 0.5, 0.5) | 0.000 | 1 | 1 |
| holes | (0.5, 0.5, 0) | 0.246 | 1 | 1 |
| holes | (0, 0.5, 0.5) | 0.266 | 1 | 1 |
| electrons | (0, 0, 0.5) | 0.000 | 1 | 1 |
| electrons | (0, 0, 0) | 0.133 | 1 | 1 |
| electrons | (0.5, 0.5, 0.5) | 0.184 | 1 | 1 |
| electrons | (0, 0, 0) | 0.271 | 1 | 1 |

The highest valence band is 0.23 eV wide among the calculated points, and the lowest conduction band 0.15 eV.

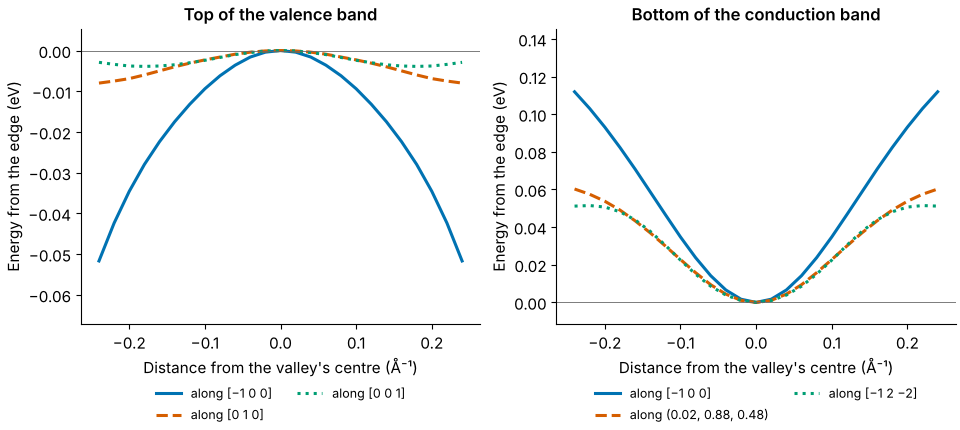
The interpolated bands of In4TeCl16 (S3) near each edge, in r²SCAN, along the three principal axes of that side's conductivity. Thick lines are the band at the edge, and thin ones any of the next three that come into view. The two panels have their own scales.

The band at the holes' edge, in eV from that edge, through k = (0, 0.5, 0.5):

| Distance (Å⁻¹) | Along [−1 0 0] | Along [0 1 0] | Along [0 0 1] |
| --- | --- | --- | --- |
| −0.24 | −0.0517 | −0.0080 | −0.0029 |
| −0.22 | −0.0424 | −0.0075 | −0.0034 |
| −0.20 | −0.0346 | −0.0069 | −0.0038 |
| −0.18 | −0.0280 | −0.0060 | −0.0039 |
| −0.16 | −0.0224 | −0.0050 | −0.0038 |
| −0.14 | −0.0175 | −0.0040 | −0.0035 |
| −0.12 | −0.0132 | −0.0031 | −0.0030 |
| −0.10 | −0.0094 | −0.0023 | −0.0024 |
| −0.08 | −0.0062 | −0.0016 | −0.0017 |
| −0.06 | −0.0036 | −0.0009 | −0.0010 |
| −0.04 | −0.0016 | −0.0004 | −0.0005 |
| −0.02 | −0.0004 | −0.0001 | −0.0001 |
| 0.00 | 0.0000 | 0.0000 | 0.0000 |
| 0.02 | −0.0004 | −0.0001 | −0.0001 |
| 0.04 | −0.0016 | −0.0004 | −0.0005 |
| 0.06 | −0.0036 | −0.0009 | −0.0010 |
| 0.08 | −0.0062 | −0.0016 | −0.0017 |
| 0.10 | −0.0094 | −0.0023 | −0.0024 |
| 0.12 | −0.0132 | −0.0031 | −0.0030 |
| 0.14 | −0.0175 | −0.0040 | −0.0035 |
| 0.16 | −0.0224 | −0.0050 | −0.0038 |
| 0.18 | −0.0280 | −0.0060 | −0.0039 |
| 0.20 | −0.0346 | −0.0069 | −0.0038 |
| 0.22 | −0.0424 | −0.0075 | −0.0034 |
| 0.24 | −0.0517 | −0.0080 | −0.0029 |

Its rise is its mean move away from the gap at ±0.04 Å⁻¹, and a parabola has m/mₑ = 3.81 eV Å² × k² over that rise. These masses are the fitted series' at this one point, and the next section's average over all the warm carriers. A rise that is smaller than the fit's miss of 1.8 meV gives only a rough one.

| Along | Rise (meV) | Mass (mₑ) |
| --- | --- | --- |
| [−1 0 0] | 1.60 | 3.8 |
| [0 1 0] | 0.40 | 15 |
| [0 0 1] | 0.50 | 12 |

The band at the electrons' edge, in eV from that edge, through k = (0, 0, 0.5):

| Distance (Å⁻¹) | Along [−1 0 0] | Along (0.02, 0.88, 0.48) | Along [−1 2 −2] |
| --- | --- | --- | --- |
| −0.24 | 0.1119 | 0.0602 | 0.0511 |
| −0.22 | 0.1030 | 0.0574 | 0.0514 |
| −0.20 | 0.0931 | 0.0537 | 0.0506 |
| −0.18 | 0.0823 | 0.0490 | 0.0481 |
| −0.16 | 0.0708 | 0.0433 | 0.0438 |
| −0.14 | 0.0587 | 0.0369 | 0.0377 |
| −0.12 | 0.0466 | 0.0299 | 0.0303 |
| −0.10 | 0.0347 | 0.0227 | 0.0224 |
| −0.08 | 0.0237 | 0.0157 | 0.0149 |
| −0.06 | 0.0141 | 0.0093 | 0.0085 |
| −0.04 | 0.0065 | 0.0043 | 0.0038 |
| −0.02 | 0.0016 | 0.0010 | 0.0009 |
| 0.00 | −0.0001 | −0.0001 | −0.0001 |
| 0.02 | 0.0016 | 0.0010 | 0.0009 |
| 0.04 | 0.0065 | 0.0043 | 0.0038 |
| 0.06 | 0.0141 | 0.0093 | 0.0085 |
| 0.08 | 0.0237 | 0.0157 | 0.0149 |
| 0.10 | 0.0347 | 0.0227 | 0.0224 |
| 0.12 | 0.0466 | 0.0299 | 0.0303 |
| 0.14 | 0.0587 | 0.0369 | 0.0377 |
| 0.16 | 0.0708 | 0.0433 | 0.0438 |
| 0.18 | 0.0823 | 0.0490 | 0.0481 |
| 0.20 | 0.0931 | 0.0537 | 0.0506 |
| 0.22 | 0.1030 | 0.0574 | 0.0514 |
| 0.24 | 0.1119 | 0.0602 | 0.0511 |

Its rises and masses are found in the same way.

| Along | Rise (meV) | Mass (mₑ) |
| --- | --- | --- |
| [−1 0 0] | 6.60 | 0.92 |
| (0.02, 0.88, 0.48) | 4.40 | 1.4 |
| [−1 2 −2] | 3.90 | 1.6 |

### Effective masses

The mass that counts for conduction averages over every valley and band that the carriers occupy. With one time τ between collisions, σ = ne²τ/m, so the calculated σ/τ and n give the tensor 1/m without any knowledge of τ.

For holes at 300 K, BoltzTraP2 returned these densities and conductivities, with σ/τ in 10¹⁶ S/(m s):

| Fermi level into the band (eV) | Holes per cm³ | xx | xy | xz | yy | yz | zz |
| --- | --- | --- | --- | --- | --- | --- | --- |
| −0.270 | 1.12×10¹⁶ | 0.0077 | 0.0000 | 0.0000 | 0.0002 | 0.0000 | 0.0002 |
| −0.250 | 2.43×10¹⁶ | 0.0166 | 0.0000 | 0.0000 | 0.0005 | 0.0000 | 0.0004 |
| −0.230 | 5.27×10¹⁶ | 0.0360 | 0.0001 | 0.0000 | 0.0011 | 0.0000 | 0.0009 |
| −0.210 | 1.14×10¹⁷ | 0.0779 | 0.0001 | 0.0001 | 0.0023 | 0.0000 | 0.0019 |
| −0.190 | 2.47×10¹⁷ | 0.1689 | 0.0003 | 0.0002 | 0.0049 | 0.0000 | 0.0040 |
| −0.170 | 5.36×10¹⁷ | 0.3660 | 0.0006 | 0.0004 | 0.0107 | 0.0000 | 0.0088 |
| −0.150 | 1.16×10¹⁸ | 0.7926 | 0.0012 | 0.0008 | 0.0231 | 0.0001 | 0.0190 |
| −0.130 | 2.51×10¹⁸ | 1.7151 | 0.0027 | 0.0018 | 0.0499 | 0.0002 | 0.0409 |
| −0.110 | 5.42×10¹⁸ | 3.7038 | 0.0058 | 0.0040 | 0.1072 | 0.0005 | 0.0880 |
| −0.090 | 1.16×10¹⁹ | 7.9643 | 0.0123 | 0.0085 | 0.2279 | 0.0010 | 0.1870 |
| −0.070 | 2.48×10¹⁹ | 16.9711 | 0.0259 | 0.0179 | 0.4737 | 0.0021 | 0.3888 |
| −0.050 | 5.16×10¹⁹ | 35.5025 | 0.0527 | 0.0370 | 0.9408 | 0.0042 | 0.7727 |

Between those rows, the 1.0×10¹⁷ holes per cm³ of a net doping of 10¹⁷ have this σ/τ, in the same unit:

```
    0.068240     0.000107     0.000073
    0.000107     0.001996     0.000009
    0.000073     0.000009     0.001636
```

Dividing by ne²/mₑ = 0.2818, also in that unit, gives 1/m in 1/mₑ:

```
    0.24216     0.00038     0.00026
    0.00038     0.00708     0.00003
    0.00026     0.00003     0.00581
```

Its principal masses are 4.1 along [1 0 0], over 30 along [0 1 0] and over 30 along [0 0 1]. The conductivity mass of grains side by side is their harmonic mean, 11.8 mₑ. The Fermi level lies 0.213 eV from the edge, inside the gap, where one parabolic band of free electrons would hold 6.52×10¹⁵ per cm³. The density-of-states mass is therefore (1.00×10¹⁷/6.52×10¹⁵)^(2/3) = 6.18 mₑ.

With four different tenths of the k-points left out of the fit, though never the two at the edges, the conductivity mass is 11.77, 11.75, 11.75 and 11.76. Its largest change, 0.016 mₑ, is taken as the error from the sampling.

For electrons at 300 K, BoltzTraP2 returned these densities and conductivities, with σ/τ in 10¹⁶ S/(m s):

| Fermi level into the band (eV) | Electrons per cm³ | xx | xy | xz | yy | yz | zz |
| --- | --- | --- | --- | --- | --- | --- | --- |
| −0.230 | 1.06×10¹⁶ | 0.0137 | 0.0000 | −0.0004 | 0.0041 | 0.0001 | 0.0039 |
| −0.210 | 2.30×10¹⁶ | 0.0298 | 0.0000 | −0.0009 | 0.0088 | 0.0002 | 0.0085 |
| −0.190 | 4.99×10¹⁶ | 0.0646 | 0.0000 | −0.0019 | 0.0191 | 0.0005 | 0.0185 |
| −0.170 | 1.08×10¹⁷ | 0.1399 | 0.0000 | −0.0042 | 0.0414 | 0.0012 | 0.0401 |
| −0.150 | 2.34×10¹⁷ | 0.3031 | 0.0001 | −0.0091 | 0.0896 | 0.0025 | 0.0868 |
| −0.130 | 5.08×10¹⁷ | 0.6561 | 0.0002 | −0.0196 | 0.1938 | 0.0054 | 0.1878 |
| −0.110 | 1.10×10¹⁸ | 1.4181 | 0.0005 | −0.0423 | 0.4183 | 0.0117 | 0.4051 |
| −0.090 | 2.37×10¹⁸ | 3.0548 | 0.0010 | −0.0909 | 0.8978 | 0.0252 | 0.8689 |
| −0.070 | 5.10×10¹⁸ | 6.5346 | 0.0022 | −0.1929 | 1.9061 | 0.0534 | 1.8419 |
| −0.050 | 1.09×10¹⁹ | 13.7781 | 0.0050 | −0.4002 | 3.9554 | 0.1107 | 3.8104 |
| −0.030 | 2.27×10¹⁹ | 28.2456 | 0.0116 | −0.7937 | 7.8515 | 0.2191 | 7.5126 |
| −0.010 | 4.60×10¹⁹ | 55.0893 | 0.0276 | −1.4520 | 14.4007 | 0.3989 | 13.5849 |
| +0.010 | 8.87×10¹⁹ | 99.4552 | 0.0658 | −2.3404 | 23.3658 | 0.6365 | 21.4401 |

Between those rows, the 1.0×10¹⁷ electrons per cm³ of a net doping of 10¹⁷ have this σ/τ, in the same unit:

```
    0.129329     0.000041    -0.003872
    0.000041     0.038253     0.001072
   -0.003872     0.001072     0.037064
```

Dividing by ne²/mₑ = 0.2818, also in that unit, gives 1/m in 1/mₑ:

```
    0.45895     0.00015    -0.01374
    0.00015     0.13575     0.00381
   -0.01374     0.00381     0.13153
```

Its principal masses are 2.2 along [1 0 0], 7.3 along (0.02, 0.88, 0.48) and 7.8 along [1 −2 2]. The conductivity mass of grains side by side is their harmonic mean, 4.13 mₑ. The Fermi level lies 0.172 eV from the edge, inside the gap, where one parabolic band of free electrons would hold 3.23×10¹⁶ per cm³. The density-of-states mass is therefore (1.00×10¹⁷/3.23×10¹⁶)^(2/3) = 2.12 mₑ.

With four different tenths of the k-points left out of the fit, though never the two at the edges, the conductivity mass is 4.122, 4.137, 4.122 and 4.158. Its largest change, 0.027 mₑ, is taken as the error from the sampling. BoltzTraP2's four fits and sums, for both carriers, took 16 s on 4 CPUs (AMD EPYC).

Hotter carriers reach further from the edge, where a band is no longer a parabola and other valleys begin:

| Carriers | T (K) | Lightest | Middle | Heaviest | Conductivity mass | Density-of-states mass |
| --- | --- | --- | --- | --- | --- | --- |
| holes | 300 | 4.13 | over 30 | over 30 | 11.8 | 6.18 |
| holes | 600 | 3.79 | over 30 | over 30 | 11.2 | 4.18 |
| holes | 900 | 4.15 | over 30 | over 30 | 12.3 | 3.32 |
| electrons | 300 | 2.18 | 7.25 | 7.76 | 4.13 | 2.12 |
| electrons | 600 | 4.50 | 20.6 | 22.7 | 9.53 | 2.56 |
| electrons | 900 | 7.50 | over 30 | over 30 | 15.5 | 2.74 |

### The undoped crystal

A band holds carriers as N = 2(m kT/2πħ²)^(3/2) levels at its edge would, with m the density-of-states mass above. Heat then excites nᵢ = √(N_c N_v) exp(−E_g/2kT) of each kind. The gap is 3.355 + 1.955 = 5.310 eV, with the correction from the dielectric-dependent hybrid of r²SCAN, and is kept at its value for atoms at rest. Hybrids differ in how much exact exchange they mix in, and so in the gap. In the calculation of this polymorph's optics, HSE06 widens it by 3.913 − 3.338 = 0.575 eV. That would multiply nᵢ at 300 K by exp((1.955 − 0.575) eV/2kT), which is about 3.9×10¹¹, and shows how uncertain nᵢ is.

| T (K) | N_c (per cm³) | N_v (per cm³) | E_g/2kT | nᵢ (per cm³) | Fermi level above the valence top (eV) |
| --- | --- | --- | --- | --- | --- |
| 300 | 7.77×10¹⁹ | 3.85×10²⁰ | 102.71 | 4.29×10⁻²⁵ | 2.676 |
| 600 | 2.90×10²⁰ | 6.07×10²⁰ | 51.35 | 0.0209 | 2.674 |
| 900 | 5.92×10²⁰ | 7.89×10²⁰ | 34.24 | 9.25×10⁵ | 2.666 |

### Limits

A mass's error bar is its largest change when a tenth of the k-points is left out of the fit. That covers the sampling alone, and not the functional or the model. Spin–orbit coupling is left out of S3, though heavy elements make up much of a band edge in the run that relaxed the cell, so that side's mass is uncertain. No Boltzmann mobility is given for holes. The holes' conductivity mass is over 3 electron masses, so they would go only about an atomic spacing between collisions, and band transport doesn't describe them. No Boltzmann mobility is given for electrons. The electrons' conductivity mass is over 3 electron masses, so they would go only about an atomic spacing between collisions, and band transport doesn't describe them. Whether the crystal can be doped is a question for its defects.

## Thermoelectric transport in In4TeCl16 (S3)

The bands are VASP's, in r²SCAN, with a Hubbard U where the polymorph has one.

The values are those of state S3, which stands for the polymorph. The bands, and any rates of scattering, are those of the calculation of the carriers.

### From the bands alone

The Seebeck coefficient S is the mean entropy that a carrier takes with it, over its charge. It depends on how the time between collisions changes with energy, and not on its size, so with few carriers, all of one kind, the bands nearly settle it. Rigid bands are filled to each doping. Two simple models show how much it hangs on the scattering: one time for all carriers, and a rate in proportion to the density of states, as sound waves give. σ/τ is the conductivity for each second of that one time. A mean S is tr(σS)/tr σ, in which each direction counts by its conductivity, so off-diagonal terms can put it outside the three entries shown. The second model's rate can turn the sign of S, which is that model's doing and no prediction. Where heat excites about as many carriers as the doping gives, electrons and holes cancel in S, which then hangs on the gap and on the ratio of their times.

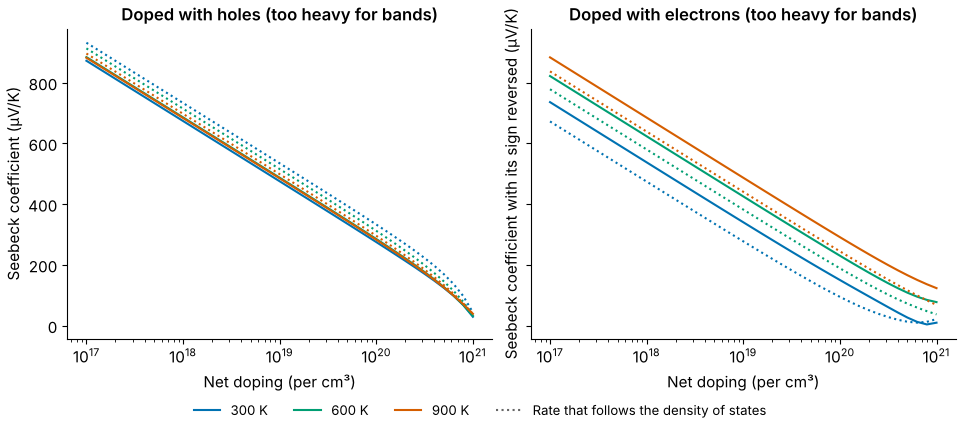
The Seebeck coefficient of In4TeCl16 (S3) from its bands alone, for grains side by side. Solid lines give every carrier the same time between collisions, and dotted ones a rate of scattering in proportion to the density of states. Where the carriers are too heavy for bands, the values are only formal.

With holes, which are too heavy for band transport, so that these are formal values, BoltzTraP2's sums give the following, with S in μV/K:

| T (K) | Net doping per cm³ | Fermi level into the band (eV) | S xx | S yy | S zz | Mean S | Mean S in the second model | σ/τ (S/(m s)) |
| --- | --- | --- | --- | --- | --- | --- | --- | --- |
| 300 | 10¹⁷ | −0.213 | +878 | +760 | +759 | +872 | +932 | 2.40×10¹⁴ |
| 300 | 3×10¹⁷ | −0.185 | +784 | +665 | +664 | +778 | +837 | 7.19×10¹⁴ |
| 300 | 10¹⁸ | −0.154 | +680 | +561 | +561 | +674 | +733 | 2.40×10¹⁵ |
| 300 | 3×10¹⁸ | −0.125 | +585 | +466 | +466 | +579 | +638 | 7.19×10¹⁵ |
| 300 | 10¹⁹ | −0.094 | +481 | +362 | +361 | +475 | +535 | 2.40×10¹⁶ |
| 300 | 3×10¹⁹ | −0.065 | +386 | +265 | +265 | +380 | +439 | 7.20×10¹⁶ |
| 300 | 10²⁰ | −0.031 | +280 | +154 | +153 | +275 | +333 | 2.42×10¹⁷ |
| 300 | 3×10²⁰ | +0.007 | +179 | +37 | +33 | +175 | +228 | 7.48×10¹⁷ |
| 300 | 10²¹ | +0.108 | +29 | −192 | −250 | +29 | +43 | 3.01×10¹⁸ |
| 600 | 10¹⁷ | −0.450 | +887 | +780 | +777 | +884 | +913 | 2.53×10¹⁴ |
| 600 | 3×10¹⁷ | −0.394 | +792 | +685 | +683 | +790 | +818 | 7.58×10¹⁴ |
| 600 | 10¹⁸ | −0.331 | +688 | +581 | +579 | +686 | +715 | 2.53×10¹⁵ |
| 600 | 3×10¹⁸ | −0.274 | +593 | +486 | +484 | +591 | +620 | 7.58×10¹⁵ |
| 600 | 10¹⁹ | −0.212 | +489 | +382 | +380 | +487 | +516 | 2.53×10¹⁶ |
| 600 | 3×10¹⁹ | −0.154 | +394 | +286 | +283 | +392 | +420 | 7.59×10¹⁶ |
| 600 | 10²⁰ | −0.088 | +287 | +176 | +174 | +285 | +312 | 2.54×10¹⁷ |
| 600 | 3×10²⁰ | −0.018 | +183 | +64 | +60 | +182 | +205 | 7.69×10¹⁷ |
| 600 | 10²¹ | +0.109 | +33 | −124 | −135 | +32 | +36 | 2.30×10¹⁸ |
| 900 | 10¹⁷ | −0.696 | +883 | +795 | +794 | +882 | +896 | 2.30×10¹⁴ |
| 900 | 3×10¹⁷ | −0.611 | +789 | +701 | +699 | +787 | +801 | 6.89×10¹⁴ |
| 900 | 10¹⁸ | −0.517 | +685 | +597 | +596 | +684 | +698 | 2.30×10¹⁵ |
| 900 | 3×10¹⁸ | −0.432 | +590 | +502 | +501 | +589 | +603 | 6.89×10¹⁵ |
| 900 | 10¹⁹ | −0.338 | +486 | +398 | +397 | +485 | +499 | 2.29×10¹⁶ |
| 900 | 3×10¹⁹ | −0.252 | +391 | +302 | +301 | +389 | +403 | 6.87×10¹⁶ |
| 900 | 10²⁰ | −0.154 | +284 | +194 | +193 | +283 | +296 | 2.28×10¹⁷ |
| 900 | 3×10²⁰ | −0.055 | +180 | +86 | +85 | +180 | +190 | 6.65×10¹⁷ |
| 900 | 10²¹ | +0.099 | +39 | −68 | −56 | +39 | +38 | 1.75×10¹⁸ |

With four different tenths of the k-points left out of the fit, the mean S at 300 K and 10¹⁹ holes per cm³ is +475.6, +475.2, +475.6 and +475.3.

With electrons, which are too heavy for band transport, so that these are formal values, BoltzTraP2's sums give the following, with S in μV/K:

| T (K) | Net doping per cm³ | Fermi level into the band (eV) | S xx | S yy | S zz | Mean S | Mean S in the second model | σ/τ (S/(m s)) |
| --- | --- | --- | --- | --- | --- | --- | --- | --- |
| 300 | 10¹⁷ | −0.172 | −759 | −701 | −691 | −736 | −672 | 6.82×10¹⁴ |
| 300 | 3×10¹⁷ | −0.144 | −665 | −607 | −597 | −641 | −578 | 2.05×10¹⁵ |
| 300 | 10¹⁸ | −0.112 | −561 | −503 | −493 | −538 | −474 | 6.80×10¹⁵ |
| 300 | 3×10¹⁸ | −0.084 | −466 | −408 | −398 | −443 | −380 | 2.03×10¹⁶ |
| 300 | 10¹⁹ | −0.052 | −363 | −305 | −294 | −340 | −277 | 6.63×10¹⁶ |
| 300 | 3×10¹⁹ | −0.022 | −270 | −211 | −200 | −248 | −186 | 1.88×10¹⁷ |
| 300 | 10²⁰ | +0.014 | −170 | −110 | −97 | −150 | −95 | 5.27×10¹⁷ |
| 300 | 3×10²⁰ | +0.055 | −77 | −24 | −16 | −65 | −30 | 1.06×10¹⁸ |
| 300 | 10²¹ | +0.126 | +23 | −104 | −145 | −9 | −21 | 1.21×10¹⁸ |
| 600 | 10¹⁷ | −0.412 | −824 | −818 | −814 | −822 | −778 | 2.96×10¹⁴ |
| 600 | 3×10¹⁷ | −0.355 | −730 | −724 | −719 | −727 | −684 | 8.87×10¹⁴ |
| 600 | 10¹⁸ | −0.293 | −626 | −620 | −616 | −624 | −580 | 2.95×10¹⁵ |
| 600 | 3×10¹⁸ | −0.236 | −531 | −526 | −521 | −529 | −485 | 8.84×10¹⁵ |
| 600 | 10¹⁹ | −0.174 | −428 | −423 | −418 | −425 | −382 | 2.92×10¹⁶ |
| 600 | 3×10¹⁹ | −0.116 | −333 | −330 | −326 | −331 | −289 | 8.56×10¹⁶ |
| 600 | 10²⁰ | −0.050 | −229 | −233 | −230 | −230 | −189 | 2.63×10¹⁷ |
| 600 | 3×10²⁰ | +0.016 | −136 | −163 | −163 | −143 | −105 | 6.42×10¹⁷ |
| 600 | 10²¹ | +0.109 | −49 | −145 | −134 | −77 | −37 | 1.27×10¹⁸ |
| 900 | 10¹⁷ | −0.674 | −871 | −922 | −896 | −883 | −837 | 1.82×10¹⁴ |
| 900 | 3×10¹⁷ | −0.588 | −777 | −828 | −802 | −789 | −743 | 5.45×10¹⁴ |
| 900 | 10¹⁸ | −0.495 | −673 | −724 | −698 | −685 | −639 | 1.82×10¹⁵ |
| 900 | 3×10¹⁸ | −0.410 | −578 | −630 | −603 | −590 | −544 | 5.44×10¹⁵ |
| 900 | 10¹⁹ | −0.316 | −475 | −526 | −500 | −487 | −441 | 1.81×10¹⁶ |
| 900 | 3×10¹⁹ | −0.230 | −380 | −433 | −407 | −393 | −347 | 5.35×10¹⁶ |
| 900 | 10²⁰ | −0.134 | −277 | −336 | −307 | −291 | −245 | 1.71×10¹⁷ |
| 900 | 3×10²⁰ | −0.041 | −185 | −257 | −225 | −203 | −155 | 4.57×10¹⁷ |
| 900 | 10²¹ | +0.078 | −95 | −194 | −147 | −123 | −68 | 1.12×10¹⁸ |

With four different tenths of the k-points left out of the fit, the mean S at 300 K and 10¹⁹ electrons per cm³ is −339.9, −340.4, −340.3 and −340.5.

### Limits

The error bar on a Seebeck coefficient from the bands alone is its largest change when a tenth of the k-points is left out of the fit. That covers the sampling alone, and not the functional or the model. Spin–orbit coupling is left out of S3, though heavy elements make up much of a band edge in the run that relaxed the cell, so that side's mass is uncertain. No power factor is given for holes. The holes' conductivity mass is over 3 electron masses, so they would go only about an atomic spacing between collisions, and band transport doesn't describe them. No power factor is given for electrons. The electrons' conductivity mass is over 3 electron masses, so they would go only about an atomic spacing between collisions, and band transport doesn't describe them. The holes are so heavy that they may hop, and the Seebeck coefficient of a band then doesn't apply. The electrons are so heavy that they may hop, and the Seebeck coefficient of a band then doesn't apply. The bands are taken as rigid, and as they are at 0 K. Whether the crystal can be doped so far, or survives these temperatures, isn't decided here.
